# Simulated properties of Os5Pd3, polymorph S1

Os5Pd3 is treated as an alloy, with no charges. A structure search gave the polymorphs and their orderings their names. “The learned potential” is the interatomic potential of that search. PET-MAD and PET-OMat are open learned potentials, and are named wherever they're used. Our DFT code, like VASP, is a plane-wave DFT code. These logs supplement a report on the compound, whose other calculations supply the inputs that aren't derived here.

S1, an ordered state, as relaxed in r²SCAN+rVV10 with no U, in fractional coordinates:
R3m; a 2.736, b 2.736, c 105.416, α 90.0, β 90.0, γ 120.0
Pd 3a 0.667 0.333 0.094
Pd 3a 0.333 0.667 0.137
Pd 3a 0.000 0.000 0.116
Pd 3a 0.333 0.667 0.072
Pd 3a 0.000 0.000 0.051
Pd 3a 0.333 0.667 0.029
Os 3a 0.333 0.667 0.260
Os 3a 0.000 0.000 0.321
Os 3a 0.333 0.667 0.301
Os 3a 0.000 0.000 0.280
Os 3a 0.333 0.667 0.178
Os 3a 0.000 0.000 0.240
Os 3a 0.333 0.667 0.219
Os 3a 0.000 0.000 0.199
Os 3a 0.000 0.000 0.158
Os 3a 0.667 0.333 0.008
Os has 12 neighbours at 2.62–2.74 Å; Pd has 12 neighbours at 2.72–2.78 Å.

A calculation below may use another cell or other axes, or relax the structure again.

## Surface energies, cleavage and equilibrium shape of Os₅Pd₃, polymorph S1

### Set-up

The slabs are cut from polymorph S1, as DFT relaxed it. Miller indices refer to the conventional R3m cell with a = 2.736, b = 2.736 and c = 105.416 Å, α = 90.0°, β = 90.0° and γ = 120.0°, and have three indices.

A face's energy γ is what it costs to make a unit of its area, found from a slab with two faces: γ = (E_slab − N e_crystal)/2A, where the slab has N atoms and A is the area of one side. It sets which faces a crystal shows, where it cleaves, and how much small particles or thin films pay for their surface.

The many faces and cuts are ranked first in PET-MAD, an open machine-learned potential trained on r²SCAN, with the D3 dispersion correction added. D3 alone treats Pd as Ag and Os as Au. The faces tried are the lattice's densest planes and those whose planes of atoms lie furthest apart. Each is cut between every two planes of atoms, through a plane whose atoms can be shared between the two sides, and along the path that breaks the weakest bonds, which needn't be flat. Every slab has the crystal's own composition. The lowest cuts are relaxed with their middle held, first in their own symmetry and then after a random shake of 0.1 Å.

### The ranking in PET-MAD

| Face | Spacing of lattice planes (Å) | Widest empty space between planes of atoms (Å) | Faces of its kind, with their opposites |
| --- | --- | --- | --- |
| (001) | 35.14 | 2.29 | 2 |
| (101) | 2.37 | 0.69 | 6 |
| (012) | 2.37 | 0.31 | 6 |
| (104) | 2.36 | 0.23 | 6 |
| (015) | 2.35 | 0.37 | 6 |
| (107) | 2.34 | 0.34 | 6 |
| (018) | 2.33 | 0.37 | 6 |
| (1 0 10) | 2.31 | 0.30 | 6 |
| (0 1 11) | 2.30 | 0.54 | 6 |
| (1 0 13) | 2.27 | 0.52 | 6 |
| (110) | 1.37 | 1.37 | 6 |
| (1 0 25) | 2.07 | 1.03 | 6 |
| (0 1 23) | 2.10 | 0.72 | 6 |
| (1 0 37) | 1.82 | 0.71 | 6 |

For the cuts that were relaxed the program returned the following, with energies in J/m². Each relaxation has at most 90 steps, and a shake is kept only if it gains over 0.02 J/m² and 4%. A result is rejected if an atom moves over 3 Å, atoms come too close, the slab swells by 2.4 Å or its surface energy falls below −0.03 J/m², which may also drop a real reconstruction. Broken bonds are counted for one surface cell, whose area is given. A bond's cutoff is put in the widest gap among that pair's distances in the crystal, between 1.15 and 1.4 times the shortest, which gives 3.34 Å for Os–Os, 3.47 Å for Os–Pd and 3.49 Å for Pd–Pd.

| Face | Atoms | Area (Å²) | Like sides | Broken bonds | Largest move (Å) | As cut | Relaxed | Shaken |
| --- | --- | --- | --- | --- | --- | --- | --- | --- |
| (001) | 16 | 6.5 | no | 3 Pd–Pd | 0.05 | 1.960 | 1.950 | 1.950 |
| (001) | 16 | 6.5 | no | 3 Pd–Pd | 0.04 | 2.005 | 1.999 | 2.000 |
| (001) | 16 | 6.5 | no | 3 Pd–Pd | 0.05 | 2.039 | 2.029 | 2.029 |
| (001) | 16 | 6.5 | no | 3 Pd–Pd | 0.07 | 2.095 | 2.088 | 2.089 |
| (012) | 80 | 96.2 | no | 17 Pd–Pd, 2 Os–Pd, 29 Os–Os | 0.20 | 3.420 | 3.275 | 3.275 |
| (015) | 80 | 96.7 | no | 18 Pd–Pd, 2 Os–Pd, 29 Os–Os | 0.20 | 3.439 | 3.293 | 3.293 |
| (101) | 80 | 96.2 | no | 18 Pd–Pd, 2 Os–Pd, 29 Os–Os | 0.19 | 3.450 | 3.298 | 3.298 |
| (101) | 160 | 192.3 | no | 36 Pd–Pd, 4 Os–Pd, 58 Os–Os | 0.20 | 3.451 | 3.300 | 3.300 |
| (101) | 80 | 96.2 | no | 18 Pd–Pd, 2 Os–Pd, 29 Os–Os | 0.19 | 3.452 | 3.301 | 3.301 |
| (101) | 80 | 96.2 | no | 18 Pd–Pd, 2 Os–Pd, 29 Os–Os | 0.19 | 3.454 | 3.307 | 3.307 |
| (104) | 80 | 96.5 | no | 19 Pd–Pd, 2 Os–Pd, 29 Os–Os | 0.19 | 3.469 | 3.320 | 3.320 |
| (018) | 80 | 97.7 | no | 18 Pd–Pd, 3 Os–Pd, 29 Os–Os | 0.19 | 3.457 | 3.321 | 3.321 |
| (104) | 80 | 96.5 | no | 19 Pd–Pd, 2 Os–Pd, 29 Os–Os | 0.18 | 3.472 | 3.321 | 3.321 |
| (012) | 80 | 96.2 | no | 19 Pd–Pd, 2 Os–Pd, 29 Os–Os | 0.20 | 3.481 | 3.327 | 3.327 |
| (012) | 160 | 192.5 | no | 38 Pd–Pd, 4 Os–Pd, 58 Os–Os | 0.20 | 3.484 | 3.330 | 3.330 |
| (012) | 80 | 96.2 | no | 19 Pd–Pd, 2 Os–Pd, 29 Os–Os | 0.20 | 3.486 | 3.333 | 3.333 |
| (107) | 80 | 97.3 | no | 2 Os–Pd, 29 Os–Os, 20 Pd–Pd | 0.19 | 3.478 | 3.334 | 3.334 |
| (107) | 80 | 97.3 | no | 20 Pd–Pd, 2 Os–Pd, 29 Os–Os | 0.19 | 3.481 | 3.341 | 3.341 |
| (1 0 10) | 80 | 98.5 | no | 2 Os–Pd, 29 Os–Os, 21 Pd–Pd | 0.19 | 3.474 | 3.348 | 3.348 |
| (0 1 11) | 80 | 99.0 | no | 29 Os–Os, 4 Os–Pd, 18 Pd–Pd | 0.15 | 3.465 | 3.349 | 3.349 |
| (018) | 80 | 97.7 | no | 30 Os–Os, 17 Pd–Pd, 3 Os–Pd | 0.27 | 3.518 | 3.368 | 3.368 |
| (015) | 160 | 193.5 | no | 58 Os–Os, 36 Pd–Pd, 8 Os–Pd | 0.36 | 3.528 | 3.369 | 3.369 |
| (015) | 160 | 193.5 | no | 60 Os–Os, 5 Os–Pd, 35 Pd–Pd | 0.36 | 3.526 | 3.372 | 3.372 |
| (0 1 11) | 160 | 198.1 | no | 60 Os–Os, 34 Pd–Pd, 8 Os–Pd | 0.28 | 3.520 | 3.375 | 3.375 |
| (0 1 11) | 80 | 99.0 | no | 30 Os–Os, 17 Pd–Pd, 4 Os–Pd | 0.28 | 3.520 | 3.375 | 3.375 |
| (1 0 13) | 80 | 100.2 | no | 2 Os–Pd, 30 Os–Os, 21 Pd–Pd | 0.19 | 3.513 | 3.379 | 3.379 |
| (0 1 11) | 80 | 99.0 | no | 31 Os–Os, 18 Pd–Pd, 2 Os–Pd | 0.23 | 3.535 | 3.385 | 3.384 |
| (107) | 80 | 97.3 | no | 30 Os–Os, 2 Os–Pd, 19 Pd–Pd | 0.20 | 3.537 | 3.385 | 3.385 |
| (0 1 23) | 80 | 108.2 | no | 4 Os–Pd, 18 Pd–Pd, 33 Os–Os | 0.27 | 3.510 | 3.393 | 3.393 |
| (015) | 80 | 96.7 | no | 19 Pd–Pd, 2 Os–Pd, 30 Os–Os | 0.25 | 3.555 | 3.396 | 3.396 |
| (0 1 23) | 160 | 216.4 | no | 7 Os–Pd, 39 Pd–Pd, 66 Os–Os | 0.27 | 3.537 | 3.411 | 3.411 |
| (0 1 23) | 160 | 216.4 | no | 38 Pd–Pd, 8 Os–Pd, 66 Os–Os | 0.37 | 3.541 | 3.415 | 3.415 |
| (1 0 13) | 80 | 100.2 | no | 2 Os–Pd, 29 Os–Os, 24 Pd–Pd | 0.19 | 3.537 | 3.425 | 3.425 |
| (1 0 13) | 80 | 100.2 | no | 20 Pd–Pd, 2 Os–Pd, 31 Os–Os | 0.19 | 3.569 | 3.425 | 3.425 |
| (018) | 80 | 97.7 | no | 19 Pd–Pd, 30 Os–Os, 3 Os–Pd | 0.31 | 3.580 | 3.425 | 3.425 |
| (1 0 25) | 80 | 110.3 | no | 2 Os–Pd, 21 Pd–Pd, 34 Os–Os | 0.22 | 3.547 | 3.426 | 3.426 |
| (1 0 13) | 160 | 200.3 | no | 40 Pd–Pd, 4 Os–Pd, 62 Os–Os | 0.19 | 3.571 | 3.426 | 3.426 |
| (0 1 23) | 80 | 108.2 | no | 21 Pd–Pd, 3 Os–Pd, 33 Os–Os | 0.25 | 3.561 | 3.429 | 3.429 |
| (104) | 80 | 96.5 | no | 30 Os–Os, 3 Os–Pd, 19 Pd–Pd | 0.29 | 3.598 | 3.430 | 3.430 |
| (104) | 80 | 96.5 | no | 19 Pd–Pd, 3 Os–Pd, 30 Os–Os | 0.28 | 3.604 | 3.438 | 3.438 |
| (1 0 10) | 80 | 98.5 | no | 31 Os–Os, 19 Pd–Pd, 2 Os–Pd | 0.19 | 3.593 | 3.442 | 3.442 |
| (1 0 10) | 160 | 197.1 | no | 38 Pd–Pd, 62 Os–Os, 4 Os–Pd | 0.19 | 3.595 | 3.443 | 3.443 |
| (1 0 10) | 80 | 98.5 | no | 19 Pd–Pd, 31 Os–Os, 2 Os–Pd | 0.19 | 3.596 | 3.443 | 3.443 |
| (018) | 80 | 97.7 | no | 2 Os–Pd, 31 Os–Os, 19 Pd–Pd | 0.24 | 3.607 | 3.447 | 3.447 |
| (1 0 25) | 160 | 220.6 | no | 44 Pd–Pd, 4 Os–Pd, 68 Os–Os | 0.29 | 3.583 | 3.455 | 3.455 |
| (1 0 37) | 80 | 125.0 | no | 33 Pd–Pd, 2 Os–Pd, 34 Os–Os | 0.19 | 3.508 | 3.457 | 3.457 |
| (1 0 37) | 80 | 125.0 | no | 2 Os–Pd, 33 Pd–Pd, 34 Os–Os | 0.16 | 3.518 | 3.457 | 3.457 |
| (1 0 37) | 80 | 125.0 | no | 2 Os–Pd, 33 Pd–Pd, 34 Os–Os | 0.13 | 3.520 | 3.458 | 3.458 |
| (107) | 160 | 194.6 | no | 62 Os–Os, 4 Os–Pd, 38 Pd–Pd | 0.20 | 3.614 | 3.458 | 3.458 |
| (107) | 160 | 194.6 | no | 38 Pd–Pd, 62 Os–Os, 4 Os–Pd | 0.20 | 3.615 | 3.460 | 3.460 |
| (1 0 25) | 80 | 110.3 | no | 23 Pd–Pd, 2 Os–Pd, 34 Os–Os | 0.29 | 3.618 | 3.482 | 3.482 |
| (1 0 25) | 160 | 220.6 | no | 46 Pd–Pd, 4 Os–Pd, 68 Os–Os | 0.32 | 3.614 | 3.483 | 3.483 |
| (104) | 160 | 193.1 | no | 61 Os–Os, 7 Os–Pd, 38 Pd–Pd | 0.29 | 3.666 | 3.490 | 3.490 |
| (1 0 37) | 80 | 125.0 | no | 2 Os–Pd, 27 Pd–Pd, 40 Os–Os | 0.21 | 3.710 | 3.573 | 3.573 |
| (1 0 37) | 80 | 125.0 | no | 40 Os–Os, 2 Os–Pd, 27 Pd–Pd | 0.21 | 3.732 | 3.589 | 3.589 |
| (1 0 37) | 80 | 125.0 | no | 40 Os–Os, 2 Os–Pd, 27 Pd–Pd | 0.21 | 3.743 | 3.595 | 3.595 |
| (110) | 112 | 166.5 | yes | 58 Os–Os, 34 Pd–Pd, 4 Os–Pd | 0.25 | 3.963 | 3.715 | 3.715 |

A face's best cut is its lowest, though a tie within 5% goes to one with like sides, and then to the one with fewest atoms.

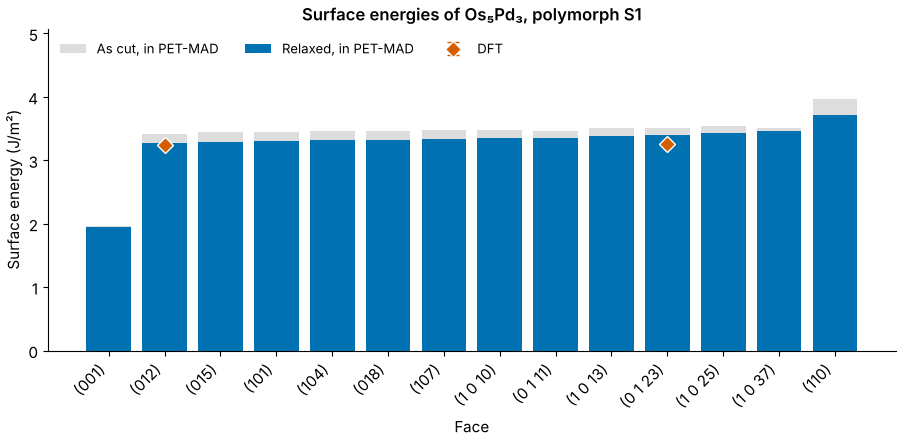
The energy of each face's best cut, before and after relaxing in PET-MAD, and in DFT for the faces that were run there, with their numerical errors where those are larger than the markers.

### The equilibrium shape

By Wulff's construction, the shape of least surface energy for its volume has each face at a distance from the centre in proportion to its γ. A face whose plane lies outside the others' doesn't appear. Where a slab's sides differ, both get their mean energy.

| Face | γ (J/m²) | Share of the area |
| --- | --- | --- |
| (001) | 1.950 | 38% |
| (012) | 3.275 | 12% |
| (015) | 3.293 | 6% |
| (101) | 3.298 | 3% |
| (104) | 3.320 | 2% |
| (018) | 3.321 | 4% |
| (107) | 3.334 | 3% |
| (1 0 10) | 3.348 | 8% |
| (0 1 11) | 3.349 | 4% |
| (1 0 13) | 3.379 | 3% |
| (0 1 23) | 3.393 | 10% |
| (1 0 25) | 3.426 | 7% |
| (1 0 37) | 3.457 | none |
| (110) | 3.715 | 1% |

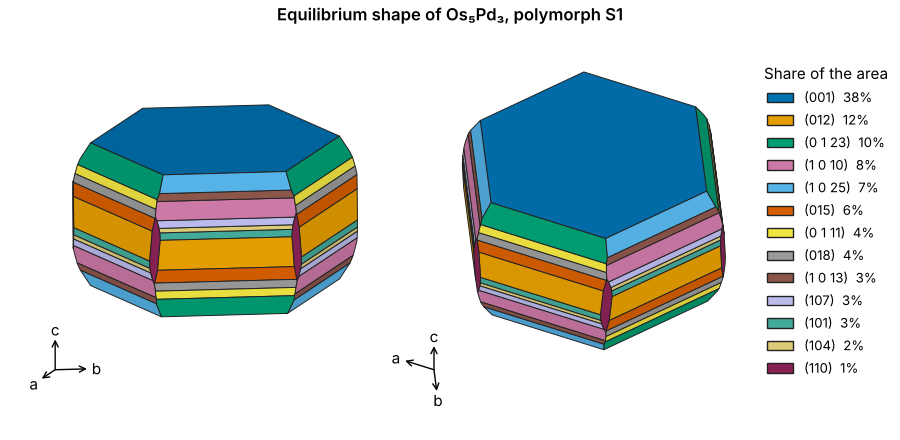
The equilibrium shape by Wulff's construction from PET-MAD's surface energies, seen from two directions. Faces that symmetry makes equal share a colour with their opposites, and the arrows are the cell's edges.

The mean over the area is Σ share × γ = 2.812 J/m², and the faces' spread about it is 24% of that. With the distances in units of γ, the shape has an area of 143.8 and a volume of 134.8, so its shape factor A/V^(2/3) is 5.47, against (36π)^(1/3) = 4.84 for a sphere. The crystal has 14.24 Å³ an atom, so a particle whose volume is that of a cube of side L has a surface energy per atom of 175.50 meV/Å² × 5.47 × 14.24 Å³/L, which is 273 meV for 5 nm, 68 meV for 20 nm and 14 meV for 100 nm.

### Slabs in DFT

The faces (012) and (0 1 23) are calculated in r²SCAN+rVV10, in VASP with a 600 eV cutoff. As it is calculated here, without spin or U, the crystal is a metal, so its levels are smeared by a Gaussian of 0.1 eV, and the energies used are energy(sigma->0). Each run starts from PET-MAD's slab. After each DFT point, the next geometry is the least of PET-MAD's energy with its slope corrected to DFT's forces, within 0.2 Å.

#### The (012) face

The slab has 80 atoms in 5 repeats of the crystal, and as cut is 12.2 Å thick between its outermost atoms, with 14.4 Å of vacuum. Its surface cell is 2.736 by 35.174 Å at 90.0°, with an area of 96.24 Å², and its k-mesh is 12×1×1. The cut breaks 17 Pd–Pd bonds, 2 Os–Pd bonds and 29 Os–Os bonds in each surface cell. For speed the projectors are applied in real space, here and in the crystal's run. Its two sides differ, so a dipole correction is applied, and the energy is the mean of the two. The 29 atoms nearest the middle are held.

The crystal itself is calculated first, in a cell with the same surface vectors and a 12×1×14 mesh, so that errors of the mesh cancel. VASP printed:

```
  FREE ENERGIE OF THE ION-ELECTRON SYSTEM (eV)
  ---------------------------------------------------
  free  energy   TOTEN  =      -664.42839148 eV

  energy  without entropy=     -664.34509345  energy(sigma->0) =     -664.38674246

 POSITION                                       TOTAL-FORCE (eV/Angst)
 -----------------------------------------------------------------------------------
      2.73595     25.20374      0.84035        -0.000000      0.033134      0.001489
      2.73595     20.57684      2.21355         0.000000     -0.009767     -0.000439
      1.36798     22.89652      1.52723        -0.000000      0.030544      0.001373
      1.36798     27.51085      0.15346         0.000000     -0.029395     -0.001321
      1.36798     29.72742      1.83430         0.000000     -0.036253     -0.001630
      1.36798     32.08341      0.35901        -0.000000      0.006804      0.000306
      2.73596      7.65169      1.63253         0.000000     -0.021031     -0.000945
      1.36798      1.21639      0.55264         0.000000     -0.003023     -0.000136
      2.73595      3.33507      1.43848         0.000000     -0.028989     -0.001303
      1.36798      5.53455      0.74675        -0.000000      0.032329      0.001453
      2.73596     16.26647      2.01979         0.000000     -0.020395     -0.000917
      1.36798      9.83145      0.93991        -0.000000      0.014678      0.000660
      2.73595     11.94504      1.82552         0.000000     -0.029418     -0.001322
      1.36798     14.14765      1.13394        -0.000000      0.033300      0.001497
      1.36798     18.39150      1.32472        -0.000000      0.026151      0.001176
      2.73595     34.25906      1.24742        -0.000000      0.001330      0.000060
 -----------------------------------------------------------------------------------
    total drift:                               -0.023394      0.001522      0.039564
```

Its 16 atoms have −664.3867 eV, or −41.52417 eV each, and its largest force is 0.036 eV/Å. Those leftover forces are taken off the slab's, and the work that they do is added back to its energy, so that only the face moves the atoms.

The slab's point 1:

```
       N       E                     dE             d eps       ncg     rms          rms(c)
DAV:   1    -0.188296620868E+05   -0.18830E+05   -0.10267E+05 19995   0.742E+02    0.255E+03
DAV:   2    -0.134132531651E+05    0.54164E+04   -0.29648E+05 20805   0.110E+03    0.140E+03
DAV:   3    -0.161318160960E+04    0.11800E+05   -0.94459E+04 19575   0.993E+02    0.816E+02
DAV:   4    -0.328211963297E+04   -0.16689E+04   -0.34649E+04 18780   0.425E+02    0.466E+02
DAV:   5    -0.429217177678E+04   -0.10101E+04   -0.15143E+04 18555   0.302E+02    0.424E+02
DAV:   6    -0.321146657004E+04    0.10807E+04   -0.61397E+03 18495   0.166E+02    0.415E+02
DAV:   7    -0.352199834222E+04   -0.31053E+03   -0.25788E+03 16935   0.135E+02    0.415E+02
DAV:   8    -0.340923326688E+04    0.11277E+03   -0.96386E+02 16560   0.858E+01    0.388E+02
DAV:   9    -0.340241142173E+04    0.68218E+01   -0.43109E+02 16065   0.609E+01    0.347E+02
DAV:  10    -0.343044653488E+04   -0.28035E+02   -0.17205E+02 15930   0.353E+01    0.342E+02
DAV:  11    -0.339818566093E+04    0.32261E+02   -0.11517E+02 16155   0.249E+01    0.314E+02
DAV:  12    -0.339778098885E+04    0.40467E+00   -0.19341E+01 15540   0.121E+01    0.310E+02
DAV:  13    -0.340025141842E+04   -0.24704E+01   -0.15704E+01 17130   0.102E+01    0.297E+02
DAV:  14    -0.338538481776E+04    0.14867E+02   -0.20717E+01 17250   0.132E+01    0.264E+02
DAV:  15    -0.338405702184E+04    0.13278E+01   -0.81670E+01 17085   0.256E+01    0.210E+02
DAV:  16    -0.336915584944E+04    0.14901E+02   -0.88763E+01 17145   0.316E+01    0.118E+02
DAV:  17    -0.333766886390E+04    0.31487E+02   -0.69985E+01 15000   0.251E+01    0.104E+02
DAV:  18    -0.333682837284E+04    0.84049E+00   -0.31019E+01 16440   0.244E+01    0.959E+01
DAV:  19    -0.333191060935E+04    0.49178E+01   -0.79690E+00 16320   0.633E+00    0.936E+01
DAV:  20    -0.333226952612E+04   -0.35892E+00   -0.10571E+00 17880   0.238E+00    0.938E+01
DAV:  21    -0.333515964414E+04   -0.28901E+01   -0.13856E+00 16995   0.384E+00    0.945E+01
DAV:  22    -0.333276582491E+04    0.23938E+01   -0.28897E+00 17340   0.439E+00    0.922E+01
DAV:  23    -0.332552491273E+04    0.72409E+01   -0.81499E+00 17550   0.938E+00    0.874E+01
DAV:  24    -0.331475975484E+04    0.10765E+02   -0.14126E+01 17205   0.150E+01    0.772E+01
DAV:  25    -0.330754790793E+04    0.72118E+01   -0.56753E+00 16650   0.619E+00    0.720E+01
DAV:  26    -0.330685902267E+04    0.68889E+00   -0.10677E+00 17280   0.265E+00    0.699E+01
DAV:  27    -0.330432699760E+04    0.25320E+01   -0.10735E+00 17130   0.255E+00    0.677E+01
DAV:  28    -0.329618637028E+04    0.81406E+01   -0.48708E+00 16935   0.704E+00    0.585E+01
DAV:  29    -0.328875177207E+04    0.74346E+01   -0.11651E+01 17205   0.133E+01    0.431E+01
DAV:  30    -0.328817721390E+04    0.57456E+00   -0.85021E+00 17250   0.989E+00    0.342E+01
DAV:  31    -0.328795331084E+04    0.22390E+00   -0.20034E+00 15990   0.375E+00    0.322E+01
DAV:  32    -0.328842927015E+04   -0.47596E+00   -0.22783E+00 16305   0.514E+00    0.311E+01
DAV:  33    -0.328706620113E+04    0.13631E+01   -0.12242E+00 15660   0.294E+00    0.276E+01
DAV:  34    -0.328647845341E+04    0.58775E+00   -0.10353E+00 16755   0.324E+00    0.245E+01
DAV:  35    -0.328554894061E+04    0.92951E+00   -0.18500E+00 16905   0.445E+00    0.224E+01
DAV:  36    -0.328505274786E+04    0.49619E+00   -0.80452E-01 16785   0.298E+00    0.185E+01
DAV:  37    -0.328458548919E+04    0.46726E+00   -0.69367E-01 17070   0.272E+00    0.152E+01
DAV:  38    -0.328394997382E+04    0.63552E+00   -0.78030E-01 17685   0.305E+00    0.110E+01
DAV:  39    -0.328382420250E+04    0.12577E+00   -0.64383E-01 17235   0.251E+00    0.108E+01
DAV:  40    -0.328354831122E+04    0.27589E+00   -0.31587E-01 17490   0.168E+00    0.811E+00
DAV:  41    -0.328337065253E+04    0.17766E+00   -0.29018E-01 17505   0.164E+00    0.671E+00
DAV:  42    -0.328325190829E+04    0.11874E+00   -0.40453E-01 17625   0.204E+00    0.516E+00
DAV:  43    -0.328318722464E+04    0.64684E-01   -0.18994E-01 16620   0.134E+00    0.282E+00
DAV:  44    -0.328317372261E+04    0.13502E-01   -0.12343E-01 16530   0.104E+00    0.235E+00
DAV:  45    -0.328317314640E+04    0.57621E-03   -0.67195E-02 17550   0.683E-01    0.191E+00
DAV:  46    -0.328317518979E+04   -0.20434E-02   -0.21228E-02 15405   0.516E-01    0.200E+00
DAV:  47    -0.328317739312E+04   -0.22033E-02   -0.50127E-02 17040   0.718E-01    0.132E+00
DAV:  48    -0.328317368319E+04    0.37099E-02   -0.29284E-02 17385   0.584E-01    0.892E-01
DAV:  49    -0.328317294673E+04    0.73647E-03   -0.98495E-03 15990   0.328E-01    0.700E-01
DAV:  50    -0.328317216561E+04    0.78111E-03   -0.60890E-03 17175   0.274E-01    0.458E-01
DAV:  51    -0.328317328748E+04   -0.11219E-02   -0.41098E-03 16530   0.179E-01    0.402E-01
DAV:  52    -0.328317395480E+04   -0.66732E-03   -0.22468E-03 15870   0.161E-01    0.425E-01
DAV:  53    -0.328317506447E+04   -0.11097E-02   -0.25916E-03 16065   0.149E-01    0.331E-01
DAV:  54    -0.328317636233E+04   -0.12979E-02   -0.10219E-03 15405   0.948E-02    0.254E-01
DAV:  55    -0.328317806676E+04   -0.17044E-02   -0.10401E-03 15210   0.831E-02    0.280E-01
DAV:  56    -0.328317887830E+04   -0.81153E-03   -0.97153E-04 13650   0.111E-01    0.171E-01
DAV:  57    -0.328318043914E+04   -0.15608E-02   -0.67197E-04 14805   0.662E-02    0.125E-01
DAV:  58    -0.328318116812E+04   -0.72898E-03   -0.33442E-04 12165   0.526E-02    0.121E-01
DAV:  59    -0.328318285392E+04   -0.16858E-02   -0.55457E-04 13635   0.549E-02    0.984E-02
DAV:  60    -0.328318388699E+04   -0.10331E-02   -0.28529E-04 12300   0.478E-02    0.730E-02
DAV:  61    -0.328318499658E+04   -0.11096E-02   -0.19878E-04 12300   0.405E-02    0.751E-02
DAV:  62    -0.328318600776E+04   -0.10112E-02   -0.17773E-04 12255   0.407E-02    0.541E-02
DAV:  63    -0.328318828209E+04   -0.22743E-02   -0.52360E-04 14610   0.473E-02    0.499E-02
DAV:  64    -0.328318939532E+04   -0.11132E-02   -0.14283E-04 10320   0.312E-02    0.433E-02
DAV:  65    -0.328319145588E+04   -0.20606E-02   -0.37021E-04 13260   0.375E-02    0.395E-02
DAV:  66    -0.328319271431E+04   -0.12584E-02   -0.14771E-04 10590   0.287E-02    0.351E-02
DAV:  67    -0.328319324166E+04   -0.52735E-03   -0.30174E-05  6915   0.228E-02    0.271E-02
DAV:  68    -0.328319410819E+04   -0.86653E-03   -0.12526E-04 10335   0.234E-02    0.239E-02
DAV:  69    -0.328319453198E+04   -0.42378E-03   -0.34731E-05  7620   0.197E-02    0.184E-02
DAV:  70    -0.328319481614E+04   -0.28416E-03   -0.22110E-05  6900   0.168E-02    0.191E-02
DAV:  71    -0.328319501738E+04   -0.20124E-03   -0.24944E-05  7395   0.150E-02    0.182E-02
DAV:  72    -0.328319519221E+04   -0.17483E-03   -0.19913E-05  7050   0.140E-02    0.148E-02
DAV:  73    -0.328319536921E+04   -0.17700E-03   -0.29805E-05  7740   0.136E-02    0.130E-02
DAV:  74    -0.328319550382E+04   -0.13461E-03   -0.17951E-05  7125   0.132E-02    0.100E-02
DAV:  75    -0.328319557269E+04   -0.68871E-04   -0.19832E-05  6990   0.117E-02    0.911E-03
DAV:  76    -0.328319565949E+04   -0.86799E-04   -0.19788E-05  7185   0.117E-02    0.713E-03
DAV:  77    -0.328319569280E+04   -0.33308E-04   -0.14309E-05  6705   0.107E-02    0.524E-03
DAV:  78    -0.328319572557E+04   -0.32775E-04   -0.12176E-05  6630   0.961E-03    0.431E-03
DAV:  79    -0.328319574141E+04   -0.15835E-04   -0.10034E-05  6600   0.984E-03
   1 F= -.32831957E+04 E0= -.32829441E+04  d E =-.503257E+00

  FREE ENERGIE OF THE ION-ELECTRON SYSTEM (eV)
  ---------------------------------------------------
  free  energy   TOTEN  =     -3283.19574141 eV

  energy  without entropy=    -3282.69248419  energy(sigma->0) =    -3282.94411280

 dipolmoment           0.000000      0.000000     -0.000997 electrons x Angstroem

 POSITION                                       TOTAL-FORCE (eV/Angst)
 -----------------------------------------------------------------------------------
      2.73595     29.89200      7.33329         0.000000     -0.007734     -0.053569
      1.36798     27.52840      7.89713         0.000000     -0.020426     -0.005832
      1.36798     32.20937      8.04437         0.000000     -0.078270     -0.031547
      2.73595     25.22831      8.54769        -0.000000      0.025444      0.033007
      1.36798     22.94150      9.22679        -0.000000      0.028803     -0.020547
      1.36798     29.74956      9.61734         0.000000     -0.080871      0.035089
      2.73595     20.61924      9.82089         0.000000     -0.053663     -0.116038
      2.73595     27.40892     10.26800         0.000000     -0.047145     -0.031721
      2.73595     31.97357     10.44521         0.000000     -0.041479     -0.029961
      1.36798     25.09692     10.94164        -0.000000      0.027609     -0.057725
      2.73595     22.79012     11.61696         0.000000     -0.069726     -0.076486
      2.73595     29.62101     11.92403         0.000000     -0.026197      0.214561
      1.36798     20.47044     12.30328        -0.000000      0.047530     -0.319583
      1.36798     27.29804     12.61021         0.000000     -0.044998      0.096331
      1.36798     31.87060     12.81576         0.000000     -0.004734      0.006636
      2.73595     24.99093     13.29709        -0.000000      0.036475      0.001243
      1.36798     22.68371     13.98398        -0.000000      0.024674     -0.081188
      1.36798     29.51461     14.29105         0.000000     -0.020682      0.156252
      2.73595     20.36403     14.67030        -0.000000      0.014307     -0.144325
      2.73595     27.19163     14.97722        -0.000000      0.089500      0.052068
      2.73595     31.76419     15.18277         0.000000     -0.220805      0.146121
      1.36798     24.89374     15.65155        -0.000000      0.019174      0.073392
      2.73595     22.59194     16.33147        -0.000000      0.060388      0.043429
      2.73595     29.38394     16.71263         0.000000     -0.068974      0.025552
      1.36798     20.28357     17.01127        -0.000000      0.067816     -0.045095
      1.36798     27.07608     17.37538         0.000000     -0.043927     -0.048959
      1.36798     31.61589     17.60747        -0.000000      0.089956      0.058092
      2.73595     24.77350     18.04446        -0.000000      0.010231     -0.024043
      1.36798     22.45831     18.71083        -0.000000      0.048857      0.076491
      2.73595     20.07719     19.36040         0.000000     -0.008771      0.022726
      1.36798      1.20155      8.41165         0.000000     -0.044039     -0.210193
      1.36798      5.52560      8.62099         0.000000     -0.077846     -0.183846
      1.36798      9.82333      8.80644        -0.000000      0.115301     -0.264127
      1.36798     14.13465      9.00459         0.000000     -0.133243     -0.148278
      2.73595     34.24734      9.03276        -0.000000      0.186159     -0.209513
      1.36798     18.35639      9.23955        -0.000000      0.467110     -0.108356
      2.73595      3.33076      9.18164        -0.000000      0.228490     -0.191945
      2.73595      7.64885      9.37591         0.000000     -0.086595     -0.198472
      2.73595     11.94433      9.56948         0.000000     -0.068521     -0.149534
      2.73595     16.25263      9.75825         0.000000     -0.101712     -0.293718
      2.73595      1.10747     10.64077         0.000000     -0.045428      0.429090
      2.73595      5.42572     10.83633         0.000000     -0.018863      0.343183
      2.73595      9.72418     11.02703        -0.000000      0.180436      0.382773
      2.73595     14.04124     11.22367         0.000000     -0.130197      0.376602
      1.36798     34.15266     11.33714         0.000000     -0.104599     -0.202931
      2.73595     18.28509     11.41444        -0.000000      0.145187      0.026340
      1.36798      3.22866     11.52821        -0.000000      0.017637     -0.201963
      1.36798      7.54529     11.72225         0.000000     -0.075702     -0.161310
      1.36798     11.83863     11.91525         0.000000     -0.061315     -0.105109
      1.36798     16.16007     12.10952         0.000000     -0.094303      0.037081
      1.36798      1.00358     13.00938         0.000000     -0.050356      0.160831
      1.36798      5.32174     13.20350         0.000000     -0.014209      0.186212
      1.36798      9.61864     13.39666         0.000000     -0.032473      0.170674
      1.36798     13.93484     13.59069         0.000000     -0.036371      0.213628
      2.73595     34.04625     13.70416        -0.000000      0.034916     -0.277160
      1.36798     18.17869     13.78146        -0.000000      0.055638      0.257702
      2.73595      3.12226     13.89522        -0.000000      0.074949     -0.081184
      2.73595      7.43888     14.08927        -0.000000      0.049014      0.031522
      2.73595     11.73223     14.28227        -0.000000      0.052555     -0.006222
      2.73595     16.05366     14.47653        -0.000000      0.000982     -0.057538
      2.73595      0.89717     15.37640        -0.000000      0.024704     -0.007731
      2.73595      5.21802     15.58476        -0.000000      0.069257     -0.047155
      2.73595      9.51400     15.77937        -0.000000      0.079248     -0.047274
      2.73595     13.83290     15.97353        -0.000000      0.001102      0.017572
      1.36798     33.93186     16.06748         0.000000     -0.058128      0.017519
      2.73595     18.07389     16.15447        -0.000000      0.131319      0.008822
      1.36798      3.01679     16.26231        -0.000000      0.099216     -0.356376
      1.36798      7.33479     16.46679         0.000000     -0.191206     -0.358651
      1.36798     11.63112     16.65732        -0.000000      0.030240     -0.324295
      1.36798     15.95529     16.84946        -0.000000      0.018716     -0.417314
      1.36798      0.80236     17.72433        -0.000000      0.132726      0.353360
      1.36798      5.11110     17.92520        -0.000000      0.100053      0.116377
      1.36798      9.41316     18.12122        -0.000000      0.074087      0.193652
      1.36798     13.73641     18.31479         0.000000     -0.236801      0.187534
      2.73595     33.86655     18.24113         0.000000     -0.333679      0.161590
      1.36798     17.98961     18.45571         0.000000     -0.068164      0.255116
      2.73595      2.92426     18.48224        -0.000000      0.042063      0.156877
      2.73595      7.24031     18.68633         0.000000     -0.155621      0.250526
      2.73595     11.53863     18.87177        -0.000000      0.071918      0.164256
      2.73595     15.87609     19.08296         0.000000     -0.016019      0.156982
 -----------------------------------------------------------------------------------
    total drift:                                0.303607      0.000934     -0.030441
```

The slab's point 2, which is its lowest:

```
       N       E                     dE             d eps       ncg     rms          rms(c)
DAV:   1    -0.327854869829E+04   -0.32785E+04   -0.25819E+02 15135   0.488E+01    0.931E+00
DAV:   2    -0.328312422517E+04   -0.45755E+01   -0.32340E+01 14145   0.111E+01    0.345E+00
DAV:   3    -0.328400574626E+04   -0.88152E+00   -0.42507E+00 18315   0.470E+00    0.826E+00
DAV:   4    -0.328317447307E+04    0.83127E+00   -0.31249E+00 15780   0.413E+00    0.352E+00
DAV:   5    -0.328331881484E+04   -0.14434E+00   -0.39984E-01 15990   0.156E+00    0.347E+00
DAV:   6    -0.328329536374E+04    0.23451E-01   -0.42727E-01 16050   0.142E+00    0.315E+00
DAV:   7    -0.328333572541E+04   -0.40362E-01   -0.32941E-01 16425   0.128E+00    0.333E+00
DAV:   8    -0.328327682053E+04    0.58905E-01   -0.37927E-01 17130   0.142E+00    0.227E+00
DAV:   9    -0.328329096606E+04   -0.14146E-01   -0.14616E-01 16590   0.105E+00    0.156E+00
DAV:  10    -0.328328078425E+04    0.10182E-01   -0.10321E-01 16710   0.962E-01    0.847E-01
DAV:  11    -0.328327845855E+04    0.23257E-02   -0.31930E-02 15255   0.507E-01    0.693E-01
DAV:  12    -0.328327790265E+04    0.55589E-03   -0.59056E-03 15525   0.210E-01    0.555E-01
DAV:  13    -0.328327747471E+04    0.42794E-03   -0.13622E-03 16215   0.120E-01    0.523E-01
DAV:  14    -0.328327656681E+04    0.90791E-03   -0.17413E-03 16575   0.161E-01    0.416E-01
DAV:  15    -0.328327564791E+04    0.91889E-03   -0.44314E-03 17280   0.279E-01    0.249E-01
DAV:  16    -0.328327554845E+04    0.99461E-04   -0.22707E-03 17430   0.155E-01    0.155E-01
DAV:  17    -0.328327550049E+04    0.47968E-04   -0.65612E-04 14325   0.817E-02    0.120E-01
DAV:  18    -0.328327546611E+04    0.34375E-04   -0.16674E-04  7665   0.590E-02    0.748E-02
DAV:  19    -0.328327549167E+04   -0.25555E-04   -0.15486E-04  9645   0.440E-02    0.473E-02
DAV:  20    -0.328327548120E+04    0.10466E-04   -0.62705E-05  6300   0.342E-02
   1 F= -.32832755E+04 E0= -.32830245E+04  d E =-.501953E+00

  FREE ENERGIE OF THE ION-ELECTRON SYSTEM (eV)
  ---------------------------------------------------
  free  energy   TOTEN  =     -3283.27548120 eV

  energy  without entropy=    -3282.77352834  energy(sigma->0) =    -3283.02450477

 dipolmoment           0.000000      0.000000     -0.000794 electrons x Angstroem

 POSITION                                       TOTAL-FORCE (eV/Angst)
 -----------------------------------------------------------------------------------
      2.73595     29.90821      7.32215         0.000000     -0.035690      0.006087
      1.36798     27.54357      7.88753         0.000000     -0.033026      0.008775
      1.36798     32.21570      8.03608        -0.000000      0.004533     -0.001624
      2.73595     25.24093      8.54214        -0.000000      0.028363      0.004963
      1.36798     22.95572      9.21514        -0.000000      0.022356      0.007936
      1.36798     29.74775      9.61592         0.000000     -0.034939      0.003287
      2.73595     20.64037      9.79983         0.000000     -0.018709      0.000590
      2.73595     27.40834     10.26168         0.000000     -0.023876      0.010286
      2.73595     31.97964     10.43355        -0.000000      0.025533      0.004835
      1.36798     25.09691     10.93345        -0.000000      0.038620      0.007653
      2.73595     22.79012     11.61696         0.000000     -0.053662     -0.114327
      2.73595     29.62101     11.92403         0.000000     -0.013387      0.192772
      1.36798     20.47044     12.30328        -0.000000      0.063398     -0.365229
      1.36798     27.29804     12.61021         0.000000     -0.054693      0.064508
      1.36798     31.87060     12.81576         0.000000     -0.006221     -0.049817
      2.73595     24.99093     13.29709        -0.000000      0.031925      0.006000
      1.36798     22.68371     13.98398        -0.000000      0.020006     -0.014908
      1.36798     29.51461     14.29105         0.000000     -0.012022      0.180478
      2.73595     20.36403     14.67030        -0.000000      0.024912     -0.077808
      2.73595     27.19163     14.97722        -0.000000      0.062604      0.025095
      2.73595     31.76419     15.18277         0.000000     -0.190167      0.202441
      1.36798     24.88540     15.66140        -0.000000      0.038451     -0.009295
      2.73595     22.58861     16.34933        -0.000000      0.034698     -0.008449
      2.73595     29.37758     16.72005         0.000000     -0.028237     -0.011389
      1.36798     20.28337     17.02057         0.000000     -0.049657     -0.000936
      1.36798     27.06192     17.36662         0.000000     -0.024121      0.003013
      1.36798     31.61511     17.61895        -0.000000      0.011870     -0.000596
      2.73595     24.75545     18.05306        -0.000000      0.034503     -0.002419
      1.36798     22.44326     18.74562        -0.000000      0.034986     -0.016318
      2.73595     20.05567     19.37335         0.000000     -0.007907      0.004489
      1.36798      1.22001      8.39654         0.000000     -0.023927     -0.002749
      1.36798      5.52623      8.60703        -0.000000      0.021807     -0.039147
      1.36798      9.82761      8.78704        -0.000000      0.015873     -0.024379
      1.36798     14.12602      8.99132        -0.000000      0.011982      0.058485
      2.73595     34.27653      9.00930         0.000000     -0.022596      0.010274
      1.36798     18.40126      9.23863        -0.000000      0.007820      0.048649
      2.73595      3.35064      9.17102        -0.000000      0.021546      0.030561
      2.73595      7.65059      9.36361         0.000000     -0.018703      0.038692
      2.73595     11.93942      9.55638         0.000000     -0.050528      0.006216
      2.73595     16.26048      9.73409        -0.000000      0.015014     -0.088048
      2.73595      1.10971     10.65415        -0.000000      0.012152      0.013361
      2.73595      5.42775     10.84790        -0.000000      0.032524      0.024376
      2.73595      9.73329     11.03675        -0.000000      0.007250      0.002603
      2.73595     14.04124     11.22367         0.000000     -0.045672      0.139287
      1.36798     34.15266     11.33714         0.000000     -0.116704     -0.304854
      2.73595     18.28509     11.41444        -0.000000      0.081732     -0.079983
      1.36798      3.22866     11.52821        -0.000000      0.058516     -0.248157
      1.36798      7.54529     11.72225         0.000000     -0.014179     -0.272603
      1.36798     11.83863     11.91525        -0.000000      0.025801     -0.175883
      1.36798     16.16007     12.10952         0.000000     -0.059958     -0.195702
      1.36798      1.00358     13.00938         0.000000     -0.073177      0.222376
      1.36798      5.32174     13.20350         0.000000     -0.010424      0.171241
      1.36798      9.61864     13.39666         0.000000     -0.032448      0.173997
      1.36798     13.93484     13.59069         0.000000     -0.040025      0.194914
      2.73595     34.04625     13.70416        -0.000000      0.020018     -0.209202
      1.36798     18.17869     13.78146        -0.000000      0.064123      0.311375
      2.73595      3.12226     13.89522        -0.000000      0.070551     -0.097286
      2.73595      7.43888     14.08927        -0.000000      0.051017      0.010026
      2.73595     11.73223     14.28227        -0.000000      0.044948     -0.022081
      2.73595     16.05366     14.47653        -0.000000      0.044351     -0.025821
      2.73595      0.89717     15.37640         0.000000     -0.053410      0.260924
      2.73595      5.21832     15.58100        -0.000000      0.007931      0.035128
      2.73595      9.51197     15.77965        -0.000000      0.016543      0.049544
      2.73595     13.82650     15.97412        -0.000000      0.048096      0.032578
      1.36798     33.93288     16.08524        -0.000000      0.036731      0.009550
      2.73595     18.08094     16.16600        -0.000000      0.027090      0.007815
      1.36798      3.02019     16.25312         0.000000     -0.034039     -0.004600
      1.36798      7.32493     16.45645         0.000000     -0.012825      0.001314
      1.36798     11.62572     16.64659         0.000000     -0.017841     -0.029753
      1.36798     15.95264     16.83586         0.000000     -0.030873      0.002394
      1.36798      0.80877     17.75563         0.000000     -0.015751      0.019036
      1.36798      5.11633     17.93234        -0.000000      0.052961     -0.023083
      1.36798      9.40700     18.13343        -0.000000      0.013501     -0.042894
      1.36798     13.71070     18.32384         0.000000     -0.027123     -0.029421
      2.73595     33.84675     18.26271         0.000000     -0.005736     -0.029323
      1.36798     17.95856     18.48620        -0.000000      0.065446     -0.030379
      2.73595      2.93410     18.49429         0.000000     -0.011007     -0.021240
      2.73595      7.22984     18.70430         0.000000     -0.022553      0.037009
      2.73595     11.53194     18.88500         0.000000     -0.018643      0.038304
      2.73595     15.84943     19.09338         0.000000     -0.007627     -0.013540
 -----------------------------------------------------------------------------------
    total drift:                                0.303560     -0.017063     -0.066357
```

For each point the relaxation's driver returned the following. Its force is the largest on a free atom, after the crystal's are taken off.

| Point | Energy (eV) | Work added back (eV) | Largest force (eV/Å) | Surface energy (J/m²) | Expected further fall (J/m²) | Electronic cycles |
| --- | --- | --- | --- | --- | --- | --- |
| 1 | −3282.9441 | −0.0007 | 0.456 | 3.2456 | 0.0066 | 79 |
| 2 | −3283.0245 | −0.0015 | 0.094 | 3.2388 | 0.0002 | 20 |

At the lowest point, γ = (E_slab + W − N e_crystal)/2A = (−3283.0245 + (−0.0015) − 80 × (−41.52417))/(2 × 96.24) = 0.20215 eV/Å², or 3.239 J/m². PET-MAD gave 3.275. The largest force on a held atom is 0.37 eV/Å. The relaxation ends here, since a further step is expected to gain under 0.004 J/m².

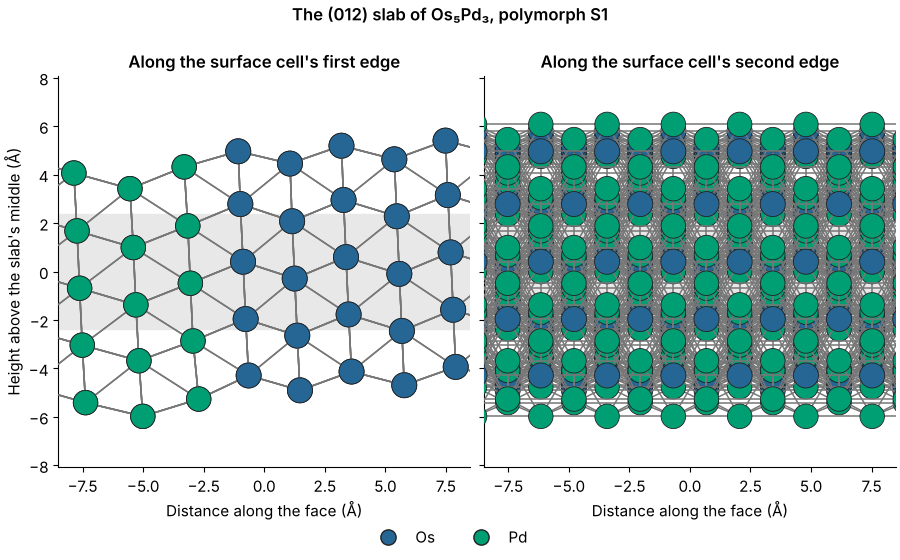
The (012) slab at its lowest point in DFT, seen edge on from two directions, with vacuum above and below. The grey band spans the atoms that were held where the crystal has them.

To test the thickness, the same cut is relaxed in PET-MAD with more repeats and a deeper skin of free atoms, in the cut's own symmetry. It returned:

| Atoms | Thickness (Å) | Energy (eV) | Crystal's energy per atom (eV) | γ (J/m²) |
| --- | --- | --- | --- | --- |
| 80 | 12.21 | −705.8992 | −9.315527 | 3.2750 |
| 96 | 14.58 | −854.9348 | −9.315527 | 3.2761 |

Once relaxed it has Pd and Os outermost on top and Pd below. The atom that moved most is Os 36, by 0.19 Å. The atoms are numbered in the order of VASP's output. In the table x and y lie in the face and z is the height above the slab's middle, all in Å. The move is from the atom's place in the crystal, and a positive outward move is away from the middle. Neighbours are counted out to the bonds' cutoffs.

| Atom | x | y | z | Move | Outward | Neighbours in the crystal, as cut and relaxed |
| --- | --- | --- | --- | --- | --- | --- |
| Pd 1 | 0.000 | 29.908 | −5.975 | 0.152 | −0.132 | 12, 8, 8 |
| Pd 2 | 1.368 | 27.544 | −5.410 | 0.035 | −0.011 | 12, 9, 9 |
| Pd 3 | 1.368 | 32.216 | −5.261 | 0.140 | +0.046 | 12, 9, 9 |
| Pd 4 | 0.000 | 25.241 | −4.755 | 0.043 | +0.021 | 12, 9, 9 |
| Pd 5 | 1.368 | 22.956 | −4.082 | 0.069 | +0.035 | 12, 9, 9 |
| Pd 6 | 1.368 | 29.748 | −3.681 | 0.062 | −0.059 | 12, 12, 12 |
| Pd 7 | 0.000 | 20.640 | −3.497 | 0.151 | +0.136 | 12, 10, 10 |
| Pd 8 | 0.000 | 27.408 | −3.035 | 0.019 | −0.018 | 12, 12, 12 |
| Pd 9 | 0.000 | 31.980 | −2.864 | 0.015 | +0.015 | 12, 12, 12 |
| Pd 10 | 1.368 | 25.097 | −2.364 | 0.003 | −0.003 | 12, 12, 12 |
| Pd 11 | 0.000 | 22.790 | −1.680 | held |  | 12, 12, 12 |
| Pd 12 | 0.000 | 29.621 | −1.373 | held |  | 12, 12, 12 |
| Pd 13 | 1.368 | 20.470 | −0.994 | held |  | 12, 12, 12 |
| Pd 14 | 1.368 | 27.298 | −0.687 | held |  | 12, 12, 12 |
| Pd 15 | 1.368 | 31.871 | −0.481 | held |  | 12, 12, 12 |
| Pd 16 | 0.000 | 24.991 | 0.000 | held |  | 12, 12, 12 |
| Pd 17 | 1.368 | 22.684 | 0.687 | held |  | 12, 12, 12 |
| Pd 18 | 1.368 | 29.515 | 0.994 | held |  | 12, 12, 12 |
| Pd 19 | 0.000 | 20.364 | 1.373 | held |  | 12, 12, 12 |
| Pd 20 | 0.000 | 27.192 | 1.680 | held |  | 12, 12, 12 |
| Pd 21 | 0.000 | 31.764 | 1.886 | held |  | 12, 12, 12 |
| Pd 22 | 1.368 | 24.885 | 2.364 | 0.003 | −0.003 | 12, 12, 12 |
| Pd 23 | 0.000 | 22.589 | 3.052 | 0.011 | −0.002 | 12, 12, 12 |
| Pd 24 | 0.000 | 29.378 | 3.423 | 0.069 | +0.062 | 12, 10, 10 |
| Pd 25 | 1.368 | 20.283 | 3.723 | 0.031 | −0.017 | 12, 12, 12 |
| Pd 26 | 1.368 | 27.062 | 4.069 | 0.032 | +0.022 | 12, 9, 9 |
| Pd 27 | 1.368 | 31.615 | 4.322 | 0.081 | +0.069 | 12, 9, 9 |
| Pd 28 | 0.000 | 24.755 | 4.756 | 0.032 | +0.022 | 12, 9, 9 |
| Pd 29 | 1.368 | 22.443 | 5.448 | 0.039 | +0.028 | 12, 9, 9 |
| Pd 30 | 0.000 | 20.056 | 6.076 | 0.100 | −0.031 | 12, 8, 8 |
| Os 31 | 1.368 | 1.220 | −4.901 | 0.121 | −0.121 | 12, 8, 8 |
| Os 32 | 1.368 | 5.526 | −4.690 | 0.138 | −0.138 | 12, 8, 8 |
| Os 33 | 1.368 | 9.828 | −4.510 | 0.124 | −0.124 | 12, 8, 8 |
| Os 34 | 1.368 | 14.126 | −4.306 | 0.136 | −0.135 | 12, 8, 8 |
| Os 35 | 0.000 | 34.277 | −4.288 | 0.043 | −0.039 | 12, 10, 10 |
| Os 36 | 1.368 | 18.401 | −4.059 | 0.191 | −0.191 | 12, 8, 8 |
| Os 37 | 0.000 | 3.351 | −4.126 | 0.018 | −0.010 | 12, 10, 10 |
| Os 38 | 0.000 | 7.651 | −3.934 | 0.008 | −0.008 | 12, 10, 10 |
| Os 39 | 0.000 | 11.939 | −3.741 | 0.010 | −0.008 | 12, 10, 10 |
| Os 40 | 0.000 | 16.260 | −3.563 | 0.010 | +0.008 | 12, 10, 10 |
| Os 41 | 0.000 | 1.110 | −2.643 | 0.012 | −0.012 | 12, 12, 12 |
| Os 42 | 0.000 | 5.428 | −2.449 | 0.011 | −0.011 | 12, 12, 12 |
| Os 43 | 0.000 | 9.733 | −2.260 | 0.011 | −0.007 | 12, 12, 12 |
| Os 44 | 0.000 | 14.041 | −2.073 | held |  | 12, 12, 12 |
| Os 45 | 1.368 | 34.153 | −1.960 | held |  | 12, 12, 12 |
| Os 46 | 0.000 | 18.285 | −1.883 | held |  | 12, 12, 12 |
| Os 47 | 1.368 | 3.229 | −1.769 | held |  | 12, 12, 12 |
| Os 48 | 1.368 | 7.545 | −1.575 | held |  | 12, 12, 12 |
| Os 49 | 1.368 | 11.839 | −1.382 | held |  | 12, 12, 12 |
| Os 50 | 1.368 | 16.160 | −1.188 | held |  | 12, 12, 12 |
| Os 51 | 1.368 | 1.004 | −0.288 | held |  | 12, 12, 12 |
| Os 52 | 1.368 | 5.322 | −0.094 | held |  | 12, 12, 12 |
| Os 53 | 1.368 | 9.619 | 0.099 | held |  | 12, 12, 12 |
| Os 54 | 1.368 | 13.935 | 0.294 | held |  | 12, 12, 12 |
| Os 55 | 0.000 | 34.046 | 0.407 | held |  | 12, 12, 12 |
| Os 56 | 1.368 | 18.179 | 0.484 | held |  | 12, 12, 12 |
| Os 57 | 0.000 | 3.122 | 0.598 | held |  | 12, 12, 12 |
| Os 58 | 0.000 | 7.439 | 0.792 | held |  | 12, 12, 12 |
| Os 59 | 0.000 | 11.732 | 0.985 | held |  | 12, 12, 12 |
| Os 60 | 0.000 | 16.054 | 1.179 | held |  | 12, 12, 12 |
| Os 61 | 0.000 | 0.897 | 2.079 | held |  | 12, 12, 12 |
| Os 62 | 0.000 | 5.218 | 2.284 | 0.011 | +0.010 | 12, 12, 12 |
| Os 63 | 0.000 | 9.512 | 2.482 | 0.016 | +0.016 | 12, 12, 12 |
| Os 64 | 0.000 | 13.826 | 2.677 | 0.017 | +0.016 | 12, 12, 12 |
| Os 65 | 1.368 | 33.933 | 2.788 | 0.016 | +0.014 | 12, 12, 12 |
| Os 66 | 0.000 | 18.081 | 2.869 | 0.020 | +0.018 | 12, 12, 12 |
| Os 67 | 1.368 | 3.020 | 2.956 | 0.010 | −0.009 | 12, 12, 12 |
| Os 68 | 1.368 | 7.325 | 3.159 | 0.008 | 0.000 | 12, 12, 12 |
| Os 69 | 1.368 | 11.626 | 3.349 | 0.003 | −0.003 | 12, 12, 12 |
| Os 70 | 1.368 | 15.953 | 3.539 | 0.009 | −0.008 | 12, 12, 12 |
| Os 71 | 1.368 | 0.809 | 4.458 | 0.022 | +0.012 | 12, 10, 10 |
| Os 72 | 1.368 | 5.116 | 4.635 | 0.009 | −0.005 | 12, 10, 10 |
| Os 73 | 1.368 | 9.407 | 4.836 | 0.003 | +0.003 | 12, 10, 10 |
| Os 74 | 1.368 | 13.711 | 5.027 | 0.011 | −0.001 | 12, 10, 10 |
| Os 75 | 0.000 | 33.847 | 4.966 | 0.176 | −0.175 | 12, 8, 8 |
| Os 76 | 1.368 | 17.959 | 5.189 | 0.030 | −0.029 | 12, 10, 10 |
| Os 77 | 0.000 | 2.934 | 5.197 | 0.137 | −0.135 | 12, 8, 8 |
| Os 78 | 0.000 | 7.230 | 5.407 | 0.119 | −0.119 | 12, 8, 8 |
| Os 79 | 0.000 | 11.532 | 5.588 | 0.132 | −0.131 | 12, 8, 8 |
| Os 80 | 0.000 | 15.849 | 5.796 | 0.117 | −0.117 | 12, 8, 8 |

These are the cut slab's bonds that have an atom within 2 Å of the outermost ones, with the same pairs of atoms after relaxing.

| Bond | Count | Mean and range as cut (Å) | Relaxed (Å) |
| --- | --- | --- | --- |
| Os–Os | 99 | 2.700 (2.62 to 2.74) | 2.661 (2.57 to 2.75) |
| Os–Pd | 11 | 2.723 (2.72 to 2.73) | 2.692 (2.66 to 2.78) |
| Pd–Pd | 51 | 2.754 (2.74 to 2.78) | 2.762 (2.68 to 2.93) |

The surface stress f is the face's pull on the crystal along it. VASP printed these stresses for the slab's lowest point and then for the crystal, where a negative one is tension. x and y are those of the coordinates above, in which the surface cell's edges are (2.736, 0.000) and (0.000, 35.174) Å.

```
  Direction    XX          YY          ZZ          XY          YZ          ZX
  in kB     -37.27580   -21.44255    -3.60655     0.00000     0.05719    -0.00000

  Direction    XX          YY          ZZ          XY          YZ          ZX
  in kB     -13.62149    -9.58641   -13.61334     0.00000     0.18139     0.00000
```

With the slab's cell of 2559.3 Å³, and the 1139.0 Å³ that its atoms fill in the crystal, f = −0.01 (σ_slab V_slab − σ_crystal V_crystal)/2A in N/m. So f_xx = −0.01 × (−37.276 × 2559.3 − (−13.621) × 1139.0)/(2 × 96.24) = 4.15 N/m, and likewise f_yy = 2.28 and f_xy = 0.00. Its principal values are 2.28 and 4.15 N/m. A positive value means that the face would shrink, and each is the mean of the slab's two sides.

At point 1, one step from the lowest, the slab's stress was:

```
  Direction    XX          YY          ZZ          XY          YZ          ZX
  in kB     -34.25862   -18.56295     2.68522     0.00000    -1.03779     0.00000
```

That step changes a principal value by at most 0.40 N/m.

The error bar of this face's principal stresses, in N/m, is 0.401 for the last step. It leaves out the mesh, the thickness and the held atoms.

By Tersoff and Hamann's rule, an STM's current follows the density of the states between the Fermi level and the bias, at the tip. The tip is set to follow the density that those states have on average 2.5 Å above the outermost atom, or 8 times their largest near 5 Å if that is more. From VASP's partial densities the program returned:

| States | Window on the slab's zero (eV) | Levels in it | Density followed (e/Å³) | Lowest and highest tip (Å) | Corrugation (Å) |
| --- | --- | --- | --- | --- | --- |
| filled | 1.81 to 2.31 | 181 | 1.74e−04 | 0.55 and 3.07 | 2.52 |
| empty | 2.31 to 2.81 | 123 | 1.89e−04 | 0.53 and 3.06 | 2.53 |

The tip is kept between −2.0 and 5 Å. An image that rests on few levels depends on the k-mesh.

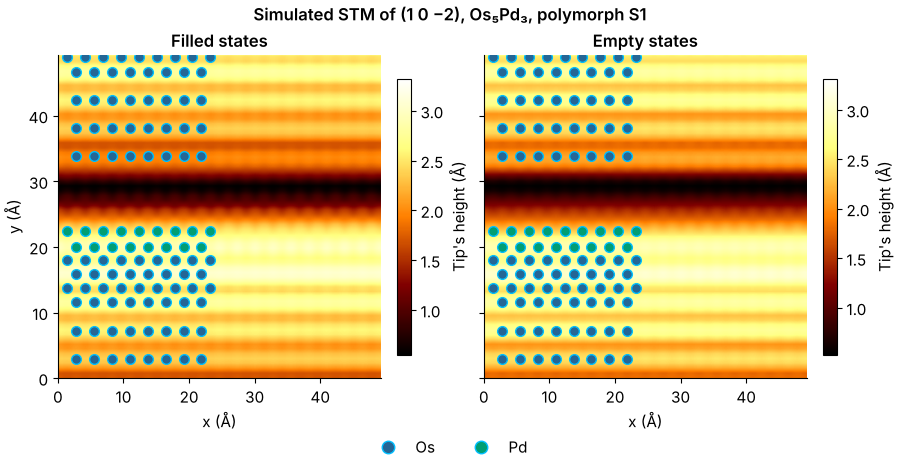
The (012) slab's upper side, which is (1 0 −2), in a simulated constant-current STM, from its filled and empty states within 0.5 eV of the Fermi level. Heights are from the outermost atom, and the atoms within 1.2 Å of that are marked in the left half.

#### The (0 1 23) face

The slab has 80 atoms in 5 repeats of the crystal, and as cut is 9.8 Å thick between its outermost atoms, with 14.4 Å of vacuum. Its surface cell is 2.736 by 39.580 Å at 88.0°, with an area of 108.22 Å², and its k-mesh is 12×1×1. The cut breaks 4 Os–Pd bonds, 18 Pd–Pd bonds and 33 Os–Os bonds in each surface cell. For speed the projectors are applied in real space, here and in the crystal's run. Its two sides differ, so a dipole correction is applied, and the energy is the mean of the two. The 25 atoms nearest the middle are held.

The crystal itself is calculated first, in a cell with the same surface vectors and a 12×1×16 mesh, so that errors of the mesh cancel. VASP printed:

```
  FREE ENERGIE OF THE ION-ELECTRON SYSTEM (eV)
  ---------------------------------------------------
  free  energy   TOTEN  =      -664.43977290 eV

  energy  without entropy=     -664.35793520  energy(sigma->0) =     -664.39885405

 POSITION                                       TOTAL-FORCE (eV/Angst)
 -----------------------------------------------------------------------------------
      2.73595     26.76395      1.05166        -0.000000      0.014974      0.007741
      2.73595     21.98732      0.36052         0.000000     -0.015266     -0.007892
      1.36798     24.38117      0.70895        -0.000000      0.023488      0.012143
      1.36798     29.14663      1.39432         0.000000     -0.014331     -0.007409
     -0.00000     31.54341      1.74427         0.000000     -0.023097     -0.011940
      2.73595     34.30071      1.39150        -0.000000      0.012333      0.006376
      1.36798      7.22978      0.73330         0.000000     -0.035164     -0.018179
     -0.00000     -0.33763      1.26672         0.000000     -0.000011     -0.000006
     -0.00000      2.30328      0.85377         0.000000     -0.027468     -0.014200
      1.36798      4.59025      1.14695        -0.000000      0.038465      0.019885
      1.36798     17.06637      0.48386         0.000000     -0.023030     -0.011906
     -0.00000      9.49921      1.01741        -0.000000      0.028328      0.014644
      2.73595     12.13559      0.60212         0.000000     -0.036407     -0.018821
      1.36798     14.42534      0.89674        -0.000000      0.029871      0.015442
      2.73595     19.28714      0.74282        -0.000000      0.035976      0.018598
      2.73595     36.99228      1.00474         0.000000     -0.008660     -0.004477
 -----------------------------------------------------------------------------------
    total drift:                                0.028156      0.011004     -0.020918
```

Its 16 atoms have −664.3989 eV, or −41.52493 eV each, and its largest force is 0.043 eV/Å. Those leftover forces are taken off the slab's, and the work that they do is added back to its energy, so that only the face moves the atoms.

The slab's point 1:

```
       N       E                     dE             d eps       ncg     rms          rms(c)
DAV:   1    -0.367289638935E+05   -0.36729E+05   -0.23297E+05 19485   0.102E+03    0.499E+03
DAV:   2    -0.283693825352E+05    0.83596E+04   -0.68053E+05 19380   0.118E+03    0.194E+03
DAV:   3    -0.174759175392E+05    0.10893E+05   -0.84363E+05 20790   0.217E+03    0.207E+03
DAV:   4    -0.679464514927E+04    0.10681E+05   -0.99716E+04 18990   0.867E+02    0.104E+03
DAV:   5    -0.561795624026E+04    0.11767E+04   -0.16804E+05 17520   0.428E+02    0.964E+02
DAV:   6    -0.283466138860E+04    0.27833E+04   -0.92051E+04 17190   0.827E+02    0.541E+02
DAV:   7    -0.373287743361E+04   -0.89822E+03   -0.20534E+04 19185   0.287E+02    0.692E+02
DAV:   8    -0.360228023773E+04    0.13060E+03   -0.42774E+03 17850   0.149E+02    0.765E+02
DAV:   9    -0.346324614514E+04    0.13903E+03   -0.16053E+03 16290   0.106E+02    0.765E+02
DAV:  10    -0.345430112729E+04    0.89450E+01   -0.51681E+02 15720   0.757E+01    0.723E+02
DAV:  11    -0.342272964277E+04    0.31571E+02   -0.21892E+02 16935   0.369E+01    0.706E+02
DAV:  12    -0.340124309586E+04    0.21487E+02   -0.75262E+01 16110   0.229E+01    0.701E+02
DAV:  13    -0.352244566490E+04   -0.12120E+03   -0.10942E+02 16800   0.373E+01    0.619E+02
DAV:  14    -0.355741987592E+04   -0.34974E+02   -0.29117E+01 15660   0.103E+01    0.625E+02
DAV:  15    -0.358827621599E+04   -0.30856E+02   -0.38835E+01 17040   0.140E+01    0.578E+02
DAV:  16    -0.355403504063E+04    0.34241E+02   -0.20780E+01 17910   0.898E+00    0.547E+02
DAV:  17    -0.354914462051E+04    0.48904E+01   -0.48075E+01 17430   0.149E+01    0.462E+02
DAV:  18    -0.353428183095E+04    0.14863E+02   -0.77946E+01 16830   0.223E+01    0.340E+02
DAV:  19    -0.355314316215E+04   -0.18861E+02   -0.78987E+01 18270   0.210E+01    0.283E+02
DAV:  20    -0.346580581196E+04    0.87337E+02   -0.56946E+01 16785   0.159E+01    0.271E+02
DAV:  21    -0.346325822407E+04    0.25476E+01   -0.41172E+01 16755   0.188E+01    0.252E+02
DAV:  22    -0.341518925937E+04    0.48069E+02   -0.20017E+01 17535   0.112E+01    0.234E+02
DAV:  23    -0.336007905851E+04    0.55110E+02   -0.26771E+01 18315   0.112E+01    0.204E+02
DAV:  24    -0.333862622009E+04    0.21453E+02   -0.16047E+01 17100   0.107E+01    0.180E+02
DAV:  25    -0.330922235693E+04    0.29404E+02   -0.26571E+01 17940   0.117E+01    0.146E+02
DAV:  26    -0.331109356609E+04   -0.18712E+01   -0.13481E+01 16170   0.944E+00    0.137E+02
DAV:  27    -0.329506115002E+04    0.16032E+02   -0.15969E+01 16755   0.839E+00    0.116E+02
DAV:  28    -0.328761128289E+04    0.74499E+01   -0.99122E+00 17235   0.793E+00    0.948E+01
DAV:  29    -0.328301441028E+04    0.45969E+01   -0.90084E+00 17295   0.647E+00    0.737E+01
DAV:  30    -0.328219593211E+04    0.81848E+00   -0.33068E+00 15525   0.601E+00    0.631E+01
DAV:  31    -0.328129217831E+04    0.90375E+00   -0.16592E+01 16935   0.100E+01    0.504E+01
DAV:  32    -0.327954286038E+04    0.17493E+01   -0.33744E+00 16755   0.469E+00    0.409E+01
DAV:  33    -0.328033997144E+04   -0.79711E+00   -0.50082E+00 15420   0.502E+00    0.445E+01
DAV:  34    -0.327928635801E+04    0.10536E+01   -0.11350E+00 17310   0.299E+00    0.377E+01
DAV:  35    -0.327859336244E+04    0.69300E+00   -0.17778E+00 17655   0.317E+00    0.267E+01
DAV:  36    -0.327809918741E+04    0.49418E+00   -0.15091E+00 16995   0.331E+00    0.187E+01
DAV:  37    -0.327808972346E+04    0.94639E-02   -0.81009E-01 15135   0.267E+00    0.160E+01
DAV:  38    -0.327798441841E+04    0.10531E+00   -0.22172E-01 15225   0.152E+00    0.156E+01
DAV:  39    -0.327793074309E+04    0.53675E-01   -0.98859E-02 16515   0.879E-01    0.134E+01
DAV:  40    -0.327792851637E+04    0.22267E-02   -0.13708E-01 16335   0.112E+00    0.792E+00
DAV:  41    -0.327797928126E+04   -0.50765E-01   -0.25144E-01 16455   0.101E+00    0.599E+00
DAV:  42    -0.327805532578E+04   -0.76045E-01   -0.15306E-01 17205   0.127E+00    0.652E+00
DAV:  43    -0.327804102413E+04    0.14302E-01   -0.86950E-02 15825   0.913E-01    0.595E+00
DAV:  44    -0.327795543978E+04    0.85584E-01   -0.15037E-01 15960   0.104E+00    0.445E+00
DAV:  45    -0.327791088140E+04    0.44558E-01   -0.10478E-01 17325   0.102E+00    0.387E+00
DAV:  46    -0.327787928465E+04    0.31597E-01   -0.42449E-02 16530   0.552E-01    0.317E+00
DAV:  47    -0.327784339158E+04    0.35893E-01   -0.23842E-01 17715   0.100E+00    0.156E+00
DAV:  48    -0.327784716081E+04   -0.37692E-02   -0.22590E-02 15930   0.374E-01    0.152E+00
DAV:  49    -0.327784661679E+04    0.54402E-03   -0.12394E-02 15735   0.329E-01    0.129E+00
DAV:  50    -0.327784461282E+04    0.20040E-02   -0.17098E-02 15795   0.395E-01    0.796E-01
DAV:  51    -0.327784488392E+04   -0.27110E-03   -0.11166E-02 16335   0.348E-01    0.491E-01
DAV:  52    -0.327784464543E+04    0.23849E-03   -0.78276E-03 17235   0.264E-01    0.364E-01
DAV:  53    -0.327784498519E+04   -0.33976E-03   -0.32790E-03 15390   0.184E-01    0.275E-01
DAV:  54    -0.327784588842E+04   -0.90323E-03   -0.13755E-03 15165   0.123E-01    0.210E-01
DAV:  55    -0.327784764356E+04   -0.17551E-02   -0.10557E-03 14790   0.867E-02    0.182E-01
DAV:  56    -0.327784919585E+04   -0.15523E-02   -0.93129E-04 13875   0.849E-02    0.154E-01
DAV:  57    -0.327785001851E+04   -0.82266E-03   -0.49128E-04 13665   0.651E-02    0.121E-01
DAV:  58    -0.327785107429E+04   -0.10558E-02   -0.53349E-04 12615   0.687E-02    0.866E-02
DAV:  59    -0.327785312496E+04   -0.20507E-02   -0.84561E-04 12615   0.527E-02    0.656E-02
DAV:  60    -0.327785399976E+04   -0.87480E-03   -0.28193E-04 10710   0.420E-02    0.626E-02
DAV:  61    -0.327785491548E+04   -0.91572E-03   -0.22017E-04 10125   0.386E-02    0.504E-02
DAV:  62    -0.327785662790E+04   -0.17124E-02   -0.45879E-04 11940   0.403E-02    0.567E-02
DAV:  63    -0.327785775509E+04   -0.11272E-02   -0.24232E-04 10560   0.344E-02    0.416E-02
DAV:  64    -0.327785935765E+04   -0.16026E-02   -0.60845E-04 13335   0.398E-02    0.396E-02
DAV:  65    -0.327785976271E+04   -0.40506E-03   -0.23617E-04  9960   0.267E-02    0.355E-02
DAV:  66    -0.327785991124E+04   -0.14853E-03   -0.10874E-04  9315   0.240E-02    0.262E-02
DAV:  67    -0.327786012550E+04   -0.21425E-03   -0.52403E-05  8100   0.203E-02    0.207E-02
DAV:  68    -0.327786023239E+04   -0.10689E-03   -0.24285E-05  6990   0.177E-02    0.178E-02
DAV:  69    -0.327786050132E+04   -0.26893E-03   -0.69671E-05  8670   0.161E-02    0.144E-02
DAV:  70    -0.327786077191E+04   -0.27058E-03   -0.30211E-05  7515   0.142E-02    0.134E-02
DAV:  71    -0.327786098222E+04   -0.21031E-03   -0.29782E-05  7770   0.129E-02    0.100E-02
DAV:  72    -0.327786117218E+04   -0.18996E-03   -0.27067E-05  7455   0.124E-02    0.789E-03
DAV:  73    -0.327786135488E+04   -0.18270E-03   -0.30306E-05  7905   0.113E-02    0.629E-03
DAV:  74    -0.327786149580E+04   -0.14091E-03   -0.21493E-05  7395   0.106E-02    0.500E-03
DAV:  75    -0.327786164517E+04   -0.14937E-03   -0.36737E-05  8220   0.105E-02    0.381E-03
DAV:  76    -0.327786173576E+04   -0.90591E-04   -0.22049E-05  7440   0.103E-02    0.299E-03
DAV:  77    -0.327786177266E+04   -0.36902E-04   -0.11491E-05  6615   0.896E-03    0.243E-03
DAV:  78    -0.327786179768E+04   -0.25019E-04   -0.13675E-05  6690   0.848E-03    0.218E-03
DAV:  79    -0.327786181282E+04   -0.15145E-04   -0.70991E-06  6150   0.743E-03
   1 F= -.32778618E+04 E0= -.32776301E+04  d E =-.463404E+00

  FREE ENERGIE OF THE ION-ELECTRON SYSTEM (eV)
  ---------------------------------------------------
  free  energy   TOTEN  =     -3277.86181282 eV

  energy  without entropy=    -3277.39840837  energy(sigma->0) =    -3277.63011060

 dipolmoment           0.000000      0.000000      0.003559 electrons x Angstroem

 POSITION                                       TOTAL-FORCE (eV/Angst)
 -----------------------------------------------------------------------------------
      2.73595     21.77618      7.14039        -0.000000     -0.024959     -0.076743
      1.36798     24.28077      7.53460        -0.000000     -0.030407      0.000799
      2.73595     26.70870      7.87398         0.000000      0.013461      0.049880
      2.73595     34.33196      8.18502         0.000000      0.012825     -0.030468
      1.36798     29.11763      8.20645        -0.000000     -0.043938     -0.007276
      2.73595     31.52982      8.56863        -0.000000     -0.028989     -0.039366
      1.36798     20.86325      9.29164         0.000000      0.075052     -0.222920
      2.73595     23.24198      9.63731         0.000000      0.041102     -0.062920
      1.36798     25.64428      9.99263         0.000000      0.017774     -0.075160
      1.36798     33.21262     10.32577         0.000000      0.000731     -0.323272
      2.73595     28.05853     10.32859        -0.000000     -0.165198      0.034325
      1.36798     30.45532     10.67854        -0.000000     -0.089790      0.056302
      2.73595     19.81113     11.39958        -0.000000     -0.300597     -0.103412
      1.36798     22.20498     11.74801        -0.000000     -0.014232      0.062946
      2.73595     24.58775     12.09072         0.000000      0.023119     -0.013130
      2.73595     32.12452     12.43056         0.000000      0.272678      0.071734
      1.36798     26.97043     12.43338         0.000000      0.141602     -0.059758
      2.73595     29.36722     12.78333         0.000000      0.069158     -0.007375
      1.36798     18.72303     13.50436        -0.000000     -0.081905      0.168493
      2.73595     21.11688     13.85280         0.000000      0.038338     -0.039047
      1.36798     23.51182     14.17381         0.000000      0.037500      0.085655
      1.36798     31.08119     14.53839        -0.000000     -0.021254      0.236787
      2.73595     25.93040     14.51526        -0.000000     -0.013216      0.022803
      1.36798     28.38997     14.92935        -0.000000     -0.039498      0.051335
      2.73595     17.61040     15.68670        -0.000000     -0.059519      0.052850
      1.36798     20.01943     15.96734        -0.000000     -0.066709      0.035900
      2.73595     22.40352     16.29770         0.000000      0.061284     -0.014051
      2.73595     30.20359     16.71954         0.000000      0.014774      0.037306
      1.36798     24.77998     16.62017         0.000000      0.008083     -0.015170
      2.73595     27.18804     16.91565        -0.000000     -0.029752      0.000940
      1.36798     16.97886      7.37885         0.000000      0.364950      0.118128
      2.73595     12.09244      7.53356         0.000000      0.234280      0.143203
      1.36798      7.19560      7.66211         0.000000      0.130003      0.120679
      2.73595     19.13490      7.62282         0.000000      0.700645      0.119491
      2.73595      2.27784      7.78022         0.000000      0.506013      0.246497
      1.36798     14.32813      7.77160         0.000000      0.031255      0.187246
      2.73595     37.00465      7.94653        -0.000000     -0.097124     -0.048202
      2.73595      9.41952      7.88219         0.000000      0.350406      0.161008
      1.36798      4.52110      8.01889        -0.000000     -0.000419      0.071710
      1.36798     39.19682      8.14013         0.000000      0.002729      0.160091
      2.73595     15.96952      9.41488        -0.000000     -0.468103     -0.046859
      1.36798     11.04321      9.53173        -0.000000     -0.431348     -0.384500
      2.73595      6.14688      9.66526        -0.000000     -0.232267     -0.306722
      1.36798     18.17808      9.62451        -0.000000     -0.011117     -0.061421
      1.36798      1.23049      9.79215        -0.000000     -0.017170     -0.280396
      2.73595     13.32682      9.80021         0.000000      0.053410     -0.205398
      1.36798     35.91978      9.93147        -0.000000     -0.021175     -0.180619
      1.36798      8.41242      9.91822        -0.000000     -0.007562      0.058466
      2.73595      3.51078     10.04707        -0.000000     -0.205205     -0.119724
      2.73595     38.15545     10.18795        -0.000000     -0.196608     -0.090116
      1.36798     14.89018     11.52292         0.000000      0.002006     -0.328033
      2.73595      9.95940     11.64118        -0.000000     -0.115176     -0.246404
      1.36798      5.05359     11.77235        -0.000000     -0.090592     -0.219649
      2.73595     17.11095     11.78188         0.000000      0.061446      0.027770
      2.73595      0.12708     11.89283         0.000000      0.132608      0.072307
      1.36798     12.24915     11.93580        -0.000000     -0.114670     -0.210360
      2.73595     34.81608     12.04380         0.000000      0.055689     -0.008164
      2.73595      7.32302     12.05647         0.000000      0.087552     -0.201530
      1.36798      2.41406     12.18601         0.000000      0.174214     -0.070802
      1.36798     37.04269     12.30578         0.000000      0.055356      0.111610
      2.73595     13.80208     13.62771        -0.000000     -0.111068      0.261378
      1.36798      8.87130     13.74597         0.000000      0.246522      0.559756
      2.73595      3.96549     13.87714         0.000000      0.071645      0.383327
      1.36798     16.02285     13.88667         0.000000      0.105000      0.363620
      2.73595     38.61241     14.02211        -0.000000     -0.065690      0.224018
      2.73595     11.15878     14.02721         0.000000      0.078165      0.313746
      1.36798     33.75683     14.19365         0.000000      0.054347      0.091301
      1.36798      6.23683     14.15155         0.000000      0.249739      0.349983
      2.73595      1.33580     14.28695         0.000000      0.481750      0.425067
      2.73595     35.97080     14.40764         0.000000      0.473276      0.073527
      1.36798     12.74635     15.68373        -0.000000     -0.068150     -0.240088
      2.73595      7.86163     15.79229         0.000000      0.021685     -0.086060
      1.36798      2.96798     15.93316        -0.000000     -0.366640     -0.196712
      2.73595     14.93465     15.87843         0.000000      0.189199      0.023088
      1.36798     37.61384     16.05627        -0.000000     -0.095111     -0.205005
      1.36798     10.10490     16.03054        -0.000000     -0.551977     -0.263966
      2.73595     32.80295     16.20045        -0.000000     -0.658513     -0.116680
      2.73595      5.18816     16.14947        -0.000000     -0.194906     -0.162505
      1.36798      0.29089     16.28866        -0.000000     -0.204731     -0.158592
      1.36798     34.96506     16.44337        -0.000000     -0.406087     -0.106497
 -----------------------------------------------------------------------------------
    total drift:                                0.323136     -0.000013     -0.002473
```

The slab's point 2, which is its lowest:

```
       N       E                     dE             d eps       ncg     rms          rms(c)
DAV:   1    -0.327811523405E+04   -0.32781E+04   -0.68087E-04 15600   0.914E-02    0.124E-01
DAV:   2    -0.327811631036E+04   -0.10763E-02   -0.66086E-03 13770   0.228E-01    0.364E-01
DAV:   3    -0.327811542925E+04    0.88111E-03   -0.94801E-03 10380   0.190E-01    0.216E-01
DAV:   4    -0.327811501487E+04    0.41438E-03   -0.30253E-03  9555   0.970E-02    0.957E-02
DAV:   5    -0.327811507284E+04   -0.57968E-04   -0.62128E-04  7170   0.600E-02    0.636E-02
DAV:   6    -0.327811504993E+04    0.22909E-04   -0.25801E-04  6975   0.453E-02    0.435E-02
DAV:   7    -0.327811508165E+04   -0.31720E-04   -0.28214E-04  6240   0.452E-02    0.708E-02
DAV:   8    -0.327811503011E+04    0.51538E-04   -0.22395E-04  6225   0.467E-02    0.306E-02
DAV:   9    -0.327811505484E+04   -0.24725E-04   -0.17530E-04  9930   0.282E-02    0.233E-02
DAV:  10    -0.327811505656E+04   -0.17186E-05   -0.21153E-05  5850   0.177E-02
   1 F= -.32781151E+04 E0= -.32778887E+04  d E =-.452798E+00

  FREE ENERGIE OF THE ION-ELECTRON SYSTEM (eV)
  ---------------------------------------------------
  free  energy   TOTEN  =     -3278.11505656 eV

  energy  without entropy=    -3277.66225877  energy(sigma->0) =    -3277.88865766

 dipolmoment           0.000000      0.000000      0.003376 electrons x Angstroem

 POSITION                                       TOTAL-FORCE (eV/Angst)
 -----------------------------------------------------------------------------------
      2.73595     21.84339      7.10599         0.000000      0.007655     -0.004982
      1.36798     24.30237      7.50254         0.000000      0.027315      0.006624
      2.73595     26.71540      7.86263         0.000000      0.022784      0.013660
      2.73595     34.32022      8.16891         0.000000      0.021138      0.007399
      1.36798     29.11142      8.20529        -0.000000     -0.016463     -0.014647
      2.73595     31.52362      8.56351        -0.000000     -0.019352     -0.011362
      1.36798     20.95787      9.29567        -0.000000     -0.053056     -0.000103
      2.73595     23.29869      9.62626         0.000000      0.037395      0.023015
      1.36798     25.66545      9.98073         0.000000      0.017219     -0.003599
      1.36798     33.21262     10.32577        -0.000000     -0.004888     -0.382859
      2.73595     28.05853     10.32859        -0.000000     -0.102744      0.049474
      1.36798     30.45532     10.67854        -0.000000     -0.088323      0.038884
      2.73595     19.81113     11.39958        -0.000000     -0.084409     -0.062121
      1.36798     22.20498     11.74801         0.000000      0.107033      0.074669
      2.73595     24.58775     12.09072         0.000000      0.047417     -0.011219
      2.73595     32.12452     12.43056         0.000000      0.078627      0.043753
      1.36798     26.97043     12.43338         0.000000      0.093097     -0.025337
      2.73595     29.36722     12.78333        -0.000000     -0.105710     -0.059908
      1.36798     18.72303     13.50436        -0.000000     -0.119731      0.233842
      2.73595     21.11688     13.85280         0.000000      0.008985     -0.017988
      1.36798     23.50998     14.18406         0.000000      0.013232     -0.006516
      1.36798     31.00486     14.53748         0.000000      0.077698     -0.018315
      2.73595     25.91274     14.52257        -0.000000     -0.023956     -0.010272
      1.36798     28.33666     14.93582        -0.000000     -0.048496     -0.021851
      2.73595     17.60039     15.70223        -0.000000     -0.001103     -0.010671
      1.36798     19.99996     15.97115         0.000000      0.016495      0.020117
      2.73595     22.39823     16.29737         0.000000      0.015287      0.006966
      2.73595     30.11363     16.73565        -0.000000     -0.010232     -0.006960
      1.36798     24.77184     16.63488        -0.000000     -0.016120     -0.011777
      2.73595     27.16374     16.94421        -0.000000     -0.025044     -0.000588
      1.36798     17.11780      7.40879        -0.000000     -0.043203      0.042916
      2.73595     12.15477      7.53985        -0.000000     -0.045551     -0.002964
      1.36798      7.23969      7.67262        -0.000000     -0.018563      0.022376
      2.73595     19.28847      7.68491        -0.000000     -0.124350     -0.068996
      2.73595      2.33170      7.79259        -0.000000     -0.072416      0.020740
      1.36798     14.39071      7.77996         0.000000      0.043390     -0.055050
      2.73595     36.99712      7.93399         0.000000      0.044110      0.006437
      2.73595      9.47167      7.88637         0.000000      0.014213     -0.021660
      1.36798      4.54876      8.02001         0.000000      0.054487     -0.022388
      1.36798     39.19809      8.14324        -0.000000     -0.006672     -0.058885
      2.73595     15.98606      9.40723         0.000000      0.057960     -0.013427
      1.36798     11.04246      9.51258        -0.000000     -0.021397     -0.043668
      2.73595      6.14659      9.65273        -0.000000     -0.061744     -0.046902
      1.36798     18.21242      9.65928         0.000000      0.088455      0.037987
      1.36798      1.22737      9.77534         0.000000      0.028979      0.004130
      2.73595     13.34731      9.79395         0.000000      0.040541      0.037424
      1.36798     35.91223      9.91074        -0.000000     -0.003634      0.038943
      1.36798      8.41991      9.92792         0.000000      0.035347      0.021238
      2.73595      3.50451     10.05154         0.000000      0.039533      0.058802
      2.73595     38.14193     10.17841        -0.000000     -0.033749      0.002337
      1.36798     14.89018     11.52292         0.000000      0.120480     -0.358712
      2.73595      9.95940     11.64118        -0.000000     -0.017702     -0.130423
      1.36798      5.05359     11.77235        -0.000000     -0.108346     -0.156226
      2.73595     17.11095     11.78188         0.000000      0.105235      0.098508
      2.73595      0.12708     11.89283         0.000000      0.060434      0.084459
      1.36798     12.24915     11.93580        -0.000000     -0.105828     -0.282131
      2.73595     34.81608     12.04380         0.000000      0.040148     -0.083375
      2.73595      7.32302     12.05647         0.000000      0.083078     -0.188345
      1.36798      2.41406     12.18601         0.000000      0.076228     -0.109072
      1.36798     37.04269     12.30578        -0.000000     -0.099358     -0.008640
      2.73595     13.80208     13.62771        -0.000000     -0.101800      0.236168
      1.36798      8.87130     13.74597         0.000000      0.089191      0.333534
      2.73595      3.96549     13.87714        -0.000000     -0.108434      0.259812
      1.36798     16.02285     13.88667         0.000000      0.084309      0.362066
      2.73595     38.59257     14.02843        -0.000000     -0.030875     -0.040357
      2.73595     11.15831     14.04572        -0.000000     -0.018415     -0.002901
      1.36798     33.72907     14.16276        -0.000000     -0.087958      0.002822
      1.36798      6.23691     14.16902         0.000000      0.074140      0.045057
      2.73595      1.33969     14.30636         0.000000      0.023347      0.067906
      2.73595     35.95908     14.41662        -0.000000     -0.077712      0.006952
      1.36798     12.74218     15.67291        -0.000000     -0.027659      0.053006
      2.73595      7.83259     15.79526        -0.000000     -0.054530      0.031508
      1.36798      2.91304     15.93120        -0.000000     -0.026693      0.009717
      2.73595     14.94277     15.87510        -0.000000     -0.021186      0.008947
      1.36798     37.54890     16.04803        -0.000000     -0.046884      0.052724
      1.36798     10.04618     16.01890         0.000000      0.065372     -0.048131
      2.73595     32.65509     16.14704         0.000000      0.164076      0.074448
      2.73595      5.14005     16.14464         0.000000      0.001798     -0.040648
      1.36798      0.23028     16.28197         0.000000      0.036876     -0.017427
      1.36798     34.83146     16.41814         0.000000      0.021186     -0.057965
 -----------------------------------------------------------------------------------
    total drift:                                0.317596      0.006703     -0.040764
```

For each point the relaxation's driver returned the following. Its force is the largest on a free atom, after the crystal's are taken off.

| Point | Energy (eV) | Work added back (eV) | Largest force (eV/Å) | Surface energy (J/m²) | Expected further fall (J/m²) | Electronic cycles |
| --- | --- | --- | --- | --- | --- | --- |
| 1 | −3277.6301 | −0.0256 | 0.677 | 3.2820 | 0.0203 | 79 |
| 2 | −3277.8887 | −0.0184 | 0.190 | 3.2634 | 0.0007 | 10 |

At the lowest point, γ = (E_slab + W − N e_crystal)/2A = (−3277.8887 + (−0.0184) − 80 × (−41.52493))/(2 × 108.22) = 0.20368 eV/Å², or 3.263 J/m². PET-MAD gave 3.393. The largest force on a held atom is 0.38 eV/Å. The relaxation ends here, since a further step is expected to gain under 0.004 J/m².

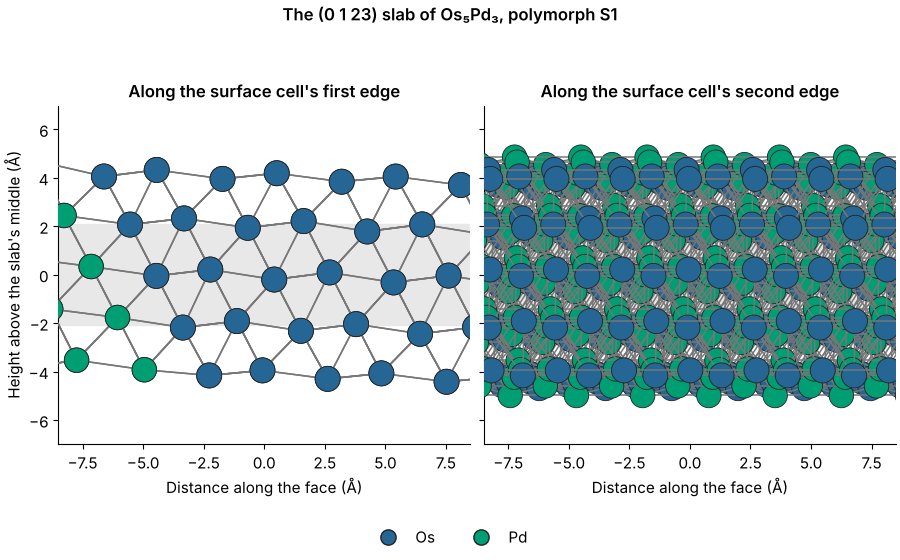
The (0 1 23) slab at its lowest point in DFT, seen edge on from two directions, with vacuum above and below. The grey band spans the atoms that were held where the crystal has them.

To test the thickness, the same cut is relaxed in PET-MAD with more repeats and a deeper skin of free atoms, in the cut's own symmetry. It returned:

| Atoms | Thickness (Å) | Energy (eV) | Crystal's energy per atom (eV) | γ (J/m²) |
| --- | --- | --- | --- | --- |
| 80 | 9.80 | −699.3864 | −9.315242 | 3.3926 |
| 96 | 11.91 | −848.4594 | −9.315242 | 3.3904 |

Once relaxed it has Pd and Os outermost. The atom that moved most is Pd 28, by 0.19 Å. The atoms are numbered in the order of VASP's output. In the table x and y lie in the face and z is the height above the slab's middle, all in Å. The move is from the atom's place in the crystal, and a positive outward move is away from the middle. Neighbours are counted out to the bonds' cutoffs.

| Atom | x | y | z | Move | Outward | Neighbours in the crystal, as cut and relaxed |
| --- | --- | --- | --- | --- | --- | --- |
| Pd 1 | 2.736 | 21.843 | −4.985 | 0.167 | +0.084 | 12, 8, 8 |
| Pd 2 | 1.368 | 24.302 | −4.589 | 0.087 | +0.036 | 12, 9, 9 |
| Pd 3 | 2.736 | 26.715 | −4.229 | 0.052 | +0.019 | 12, 9, 9 |
| Pd 4 | 2.736 | 34.320 | −3.923 | 0.056 | +0.052 | 12, 8, 8 |
| Pd 5 | 1.368 | 29.111 | −3.886 | 0.040 | +0.019 | 12, 9, 9 |
| Pd 6 | 2.736 | 31.524 | −3.528 | 0.022 | +0.010 | 12, 9, 9 |
| Pd 7 | 1.368 | 20.958 | −2.796 | 0.059 | −0.001 | 12, 12, 12 |
| Pd 8 | 2.736 | 23.299 | −2.465 | 0.018 | +0.017 | 12, 12, 12 |
| Pd 9 | 1.368 | 25.665 | −2.111 | 0.012 | +0.005 | 12, 12, 12 |
| Pd 10 | 1.368 | 33.213 | −1.766 | held |  | 12, 12, 12 |
| Pd 11 | 2.736 | 28.059 | −1.763 | held |  | 12, 12, 12 |
| Pd 12 | 1.368 | 30.455 | −1.413 | held |  | 12, 12, 12 |
| Pd 13 | 2.736 | 19.811 | −0.692 | held |  | 12, 12, 12 |
| Pd 14 | 1.368 | 22.205 | −0.343 | held |  | 12, 12, 12 |
| Pd 15 | 2.736 | 24.588 | −0.001 | held |  | 12, 12, 12 |
| Pd 16 | 2.736 | 32.125 | 0.339 | held |  | 12, 12, 12 |
| Pd 17 | 1.368 | 26.970 | 0.342 | held |  | 12, 12, 12 |
| Pd 18 | 2.736 | 29.367 | 0.692 | held |  | 12, 12, 12 |
| Pd 19 | 1.368 | 18.723 | 1.413 | held |  | 12, 12, 12 |
| Pd 20 | 2.736 | 21.117 | 1.761 | held |  | 12, 12, 12 |
| Pd 21 | 1.368 | 23.510 | 2.093 | 0.015 | −0.011 | 12, 12, 12 |
| Pd 22 | 1.368 | 31.005 | 2.446 | 0.032 | +0.002 | 12, 12, 12 |
| Pd 23 | 2.736 | 25.913 | 2.431 | 0.034 | −0.016 | 12, 12, 12 |
| Pd 24 | 1.368 | 28.337 | 2.844 | 0.075 | +0.048 | 12, 12, 12 |
| Pd 25 | 2.736 | 17.600 | 3.611 | 0.099 | +0.093 | 12, 9, 9 |
| Pd 26 | 1.368 | 20.000 | 3.880 | 0.032 | +0.014 | 12, 9, 9 |
| Pd 27 | 2.736 | 22.398 | 4.206 | 0.014 | −0.003 | 12, 9, 9 |
| Pd 28 | 2.736 | 30.114 | 4.644 | 0.191 | +0.096 | 12, 8, 8 |
| Pd 29 | 1.368 | 24.772 | 4.543 | 0.024 | −0.008 | 12, 9, 9 |
| Pd 30 | 2.736 | 27.164 | 4.853 | 0.056 | −0.049 | 12, 8, 8 |
| Os 31 | 1.368 | 17.118 | −4.683 | 0.108 | −0.095 | 12, 8, 8 |
| Os 32 | 2.736 | 12.155 | −4.552 | 0.110 | −0.108 | 12, 8, 8 |
| Os 33 | 1.368 | 7.240 | −4.419 | 0.110 | −0.110 | 12, 8, 8 |
| Os 34 | 2.736 | 19.288 | −4.407 | 0.113 | −0.113 | 12, 9, 9 |
| Os 35 | 2.736 | 2.332 | −4.299 | 0.113 | −0.109 | 12, 8, 8 |
| Os 36 | 1.368 | 14.391 | −4.311 | 0.064 | −0.054 | 12, 9, 9 |
| Os 37 | 2.736 | 36.997 | −4.157 | 0.100 | −0.100 | 12, 8, 8 |
| Os 38 | 2.736 | 9.472 | −4.205 | 0.048 | −0.039 | 12, 9, 9 |
| Os 39 | 1.368 | 4.549 | −4.071 | 0.060 | −0.044 | 12, 9, 9 |
| Os 40 | 1.368 | 39.198 | −3.948 | 0.051 | −0.047 | 12, 9, 9 |
| Os 41 | 2.736 | 15.986 | −2.684 | 0.013 | +0.011 | 12, 12, 12 |
| Os 42 | 1.368 | 11.042 | −2.579 | 0.024 | +0.024 | 12, 12, 12 |
| Os 43 | 2.736 | 6.147 | −2.439 | 0.016 | +0.015 | 12, 12, 12 |
| Os 44 | 1.368 | 18.212 | −2.432 | 0.022 | +0.018 | 12, 12, 12 |
| Os 45 | 1.368 | 1.227 | −2.316 | 0.018 | +0.013 | 12, 12, 12 |
| Os 46 | 2.736 | 13.347 | −2.298 | 0.038 | +0.037 | 12, 12, 12 |
| Os 47 | 1.368 | 35.912 | −2.181 | 0.029 | +0.028 | 12, 12, 12 |
| Os 48 | 1.368 | 8.420 | −2.164 | 0.025 | +0.024 | 12, 12, 12 |
| Os 49 | 2.736 | 3.505 | −2.040 | 0.030 | +0.030 | 12, 12, 12 |
| Os 50 | 2.736 | 38.142 | −1.913 | 0.025 | +0.023 | 12, 12, 12 |
| Os 51 | 1.368 | 14.890 | −0.569 | held |  | 12, 12, 12 |
| Os 52 | 2.736 | 9.959 | −0.450 | held |  | 12, 12, 12 |
| Os 53 | 1.368 | 5.054 | −0.319 | held |  | 12, 12, 12 |
| Os 54 | 2.736 | 17.111 | −0.310 | held |  | 12, 12, 12 |
| Os 55 | 2.736 | 0.127 | −0.199 | held |  | 12, 12, 12 |
| Os 56 | 1.368 | 12.249 | −0.156 | held |  | 12, 12, 12 |
| Os 57 | 2.736 | 34.816 | −0.048 | held |  | 12, 12, 12 |
| Os 58 | 2.736 | 7.323 | −0.035 | held |  | 12, 12, 12 |
| Os 59 | 1.368 | 2.414 | 0.095 | held |  | 12, 12, 12 |
| Os 60 | 1.368 | 37.043 | 0.214 | held |  | 12, 12, 12 |
| Os 61 | 2.736 | 13.802 | 1.536 | held |  | 12, 12, 12 |
| Os 62 | 1.368 | 8.871 | 1.655 | held |  | 12, 12, 12 |
| Os 63 | 2.736 | 3.965 | 1.786 | held |  | 12, 12, 12 |
| Os 64 | 1.368 | 16.023 | 1.795 | held |  | 12, 12, 12 |
| Os 65 | 2.736 | 38.593 | 1.937 | 0.031 | +0.031 | 12, 12, 12 |
| Os 66 | 2.736 | 11.158 | 1.954 | 0.006 | +0.005 | 12, 12, 12 |
| Os 67 | 1.368 | 33.729 | 2.071 | 0.014 | +0.014 | 12, 12, 12 |
| Os 68 | 1.368 | 6.237 | 2.078 | 0.008 | +0.008 | 12, 12, 12 |
| Os 69 | 2.736 | 1.340 | 2.215 | 0.021 | +0.016 | 12, 12, 12 |
| Os 70 | 2.736 | 35.959 | 2.325 | 0.008 | +0.006 | 12, 12, 12 |
| Os 71 | 1.368 | 12.742 | 3.581 | 0.066 | −0.060 | 12, 9, 9 |
| Os 72 | 2.736 | 7.833 | 3.704 | 0.074 | −0.055 | 12, 9, 9 |
| Os 73 | 1.368 | 2.913 | 3.840 | 0.062 | −0.051 | 12, 9, 9 |
| Os 74 | 2.736 | 14.943 | 3.784 | 0.117 | −0.116 | 12, 8, 8 |
| Os 75 | 1.368 | 37.549 | 3.957 | 0.068 | −0.054 | 12, 9, 9 |
| Os 76 | 1.368 | 10.046 | 3.927 | 0.129 | −0.126 | 12, 8, 8 |
| Os 77 | 2.736 | 32.655 | 4.056 | 0.107 | −0.106 | 12, 9, 9 |
| Os 78 | 2.736 | 5.140 | 4.053 | 0.122 | −0.121 | 12, 8, 8 |
| Os 79 | 1.368 | 0.230 | 4.191 | 0.114 | −0.114 | 12, 8, 8 |
| Os 80 | 1.368 | 34.831 | 4.327 | 0.103 | −0.097 | 12, 8, 8 |

These are the cut slab's bonds that have an atom within 2 Å of the outermost ones, with the same pairs of atoms after relaxing.

| Bond | Count | Mean and range as cut (Å) | Relaxed (Å) |
| --- | --- | --- | --- |
| Os–Os | 114 | 2.701 (2.62 to 2.74) | 2.656 (2.50 to 2.75) |
| Os–Pd | 12 | 2.723 (2.72 to 2.73) | 2.693 (2.61 to 2.77) |
| Pd–Pd | 66 | 2.754 (2.74 to 2.78) | 2.771 (2.70 to 2.96) |

The surface stress f is the face's pull on the crystal along it. VASP printed these stresses for the slab's lowest point and then for the crystal, where a negative one is tension. x and y are those of the coordinates above, in which the surface cell's edges are (2.736, 0.000) and (1.368, 39.557) Å.

```
  Direction    XX          YY          ZZ          XY          YZ          ZX
  in kB     -39.06960   -32.85713    -3.05316    -0.00000     0.20829     0.00000

  Direction    XX          YY          ZZ          XY          YZ          ZX
  in kB     -15.12172   -12.15845   -14.32979    -0.00000     1.53191     0.00000
```

With the slab's cell of 2617.2 Å³, and the 1139.0 Å³ that its atoms fill in the crystal, f = −0.01 (σ_slab V_slab − σ_crystal V_crystal)/2A in N/m. So f_xx = −0.01 × (−39.070 × 2617.2 − (−15.122) × 1139.0)/(2 × 108.22) = 3.93 N/m, and likewise f_yy = 3.33 and f_xy = 0.00. Its principal values are 3.33 and 3.93 N/m. A positive value means that the face would shrink, and each is the mean of the slab's two sides.

At point 1, one step from the lowest, the slab's stress was:

```
  Direction    XX          YY          ZZ          XY          YZ          ZX
  in kB     -38.29679   -31.67643    -4.09121    -0.00000    -7.22775    -0.00000
```

That step changes a principal value by at most 0.14 N/m.

The error bar of this face's principal stresses, in N/m, is 0.143 for the last step. It leaves out the mesh, the thickness and the held atoms.

By Tersoff and Hamann's rule, an STM's current follows the density of the states between the Fermi level and the bias, at the tip. The tip is set to follow the density that those states have on average 2.5 Å above the outermost atom, or 8 times their largest near 5 Å if that is more. From VASP's partial densities the program returned:

| States | Window on the slab's zero (eV) | Levels in it | Density followed (e/Å³) | Lowest and highest tip (Å) | Corrugation (Å) |
| --- | --- | --- | --- | --- | --- |
| filled | 1.57 to 2.07 | 178 | 1.62e−04 | 1.74 and 3.04 | 1.30 |
| empty | 2.07 to 2.57 | 118 | 1.57e−04 | 1.83 and 3.11 | 1.28 |

The tip is kept between −2.0 and 5 Å. An image that rests on few levels depends on the k-mesh.

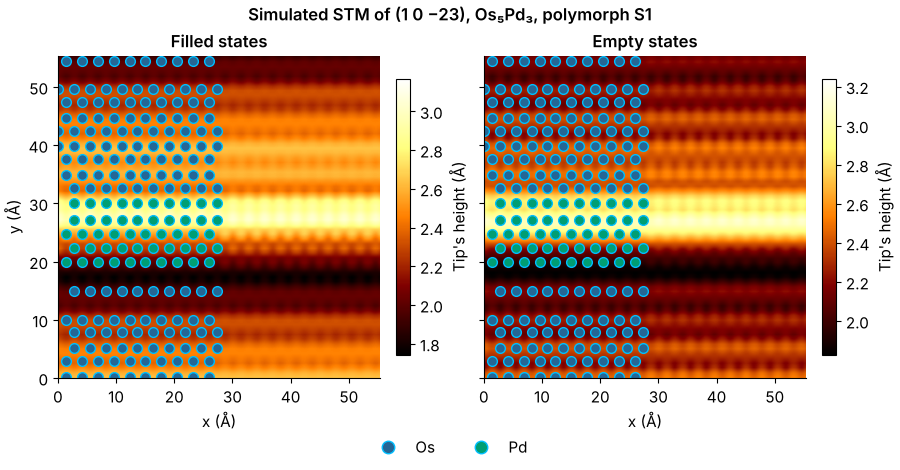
The (0 1 23) slab's upper side, which is (1 0 −23), in a simulated constant-current STM, from its filled and empty states within 0.5 eV of the Fermi level. Heights are from the outermost atom, and the atoms within 1.2 Å of that are marked in the left half.

### What the slabs give

| Face | DFT (J/m²) | PET-MAD (J/m²) | Ratio | 2γ in DFT (meV/Å²) |
| --- | --- | --- | --- | --- |
| (012) | 3.239 | 3.275 | 0.99 | 404.3 |
| (0 1 23) | 3.263 | 3.393 | 0.96 | 407.4 |

The errors of (012) in J/m² are 0.000 for further relaxation and 0.001 for the thickness, which combine as √(0.000² + 0.001²) = 0.001 (rounded up to 0.01). The errors of (0 1 23) in J/m² are 0.001 for further relaxation and 0.002 for the thickness, which combine as √(0.001² + 0.002²) = 0.002 (rounded up to 0.01). The error bars cover further relaxation and the thickness. They don't cover the mesh or the functional's own error.

The least work that parts the crystal along (012) is that of making two faces, 2γ = 6.478 J/m². A real crack takes more.

### Result

Of the 2 faces calculated in r²SCAN+rVV10, the lowest is (012) at 3.24 ± 0.01 J/m², with Pd and Os outermost on top and Pd below. Its cut breaks 17 Pd–Pd bonds, 2 Os–Pd bonds and 29 Os–Os bonds in each surface cell. Making two such faces takes 2γ = 6.48 J/m², or 404 meV/Å². Next comes (0 1 23) at 3.26 ± 0.01 J/m². PET-MAD gives 3.27 and 3.39 for these. The error bars cover further relaxation and the thickness. They don't cover the mesh or the functional's own error. In PET-MAD the 14 faces run from 1.95 to 3.71 J/m².

By PET-MAD's energies the equilibrium crystal has the most area on (001) (38% of its area), (012) (12%) and (0 1 23) (10%), with a mean of 2.81 J/m².

### Limits

The faces are clean, in vacuum and at 0 K, and have the crystal's own composition. A rearrangement that one shake missed, a reconstruction in a larger cell, another termination or adsorbed molecules could lower them. The relaxation of (0 1 23) ended with forces of up to 0.19 eV/Å. Its next step was expected to gain 0.001 J/m², and later ones could gain more. The two sides of (012) differ, so its energy is their mean. The two sides of (0 1 23) differ, so its energy is their mean. (001) has no DFT value, since its electrons didn't settle. PET-MAD's lowest face, (001), has no DFT value, so the lowest in DFT may not be the lowest. Spin–orbit coupling is left out, though it is strong in Os.

